# Simulated properties of La4Pr3Mo4O24, polymorph F2

The nominal charges in La4Pr3Mo4O24 are La +3, Pr +4, Mo +6 and O -2. A structure search gave the polymorphs and their orderings their names. “The learned potential” is the interatomic potential of that search. PET-MAD and PET-OMat are open learned potentials, and are named wherever they're used. Our DFT code, like VASP, is a plane-wave DFT code. These logs supplement a report on the compound, whose other calculations supply the inputs that aren't derived here.

F2-1, one ordering of polymorph F2, as partly relaxed in r²SCAN+rVV10 with no U, in fractional coordinates:
P1; a 5.377, b 8.673, c 10.531, α 101.8, β 103.9, γ 90.4
La 0.905 0.392 0.475
La 0.516 0.579 0.755
La 0.723 0.500 0.122
La 0.632 0.014 0.945
Pr 0.402 0.106 0.573
Pr 0.779 0.951 0.319
Pr 0.267 0.200 0.226
Mo 0.179 0.784 0.044
Mo 0.310 0.645 0.368
Mo 0.995 0.874 0.695
Mo 0.082 0.303 0.824
O 0.332 0.449 0.907
O 0.093 0.434 0.276
O 0.347 0.673 0.167
O 0.741 0.022 0.719
O 0.701 0.233 0.167
O 0.011 0.889 0.886
O 0.243 0.123 0.789
O 0.591 0.175 0.417
O 0.085 0.151 0.385
O 0.919 0.628 0.968
O 0.433 0.752 0.954
O 0.798 0.356 0.708
O 0.435 0.970 0.147
O 0.246 0.347 0.652
O 0.335 0.834 0.734
O 0.970 0.933 0.126
O 0.985 0.715 0.299
O 0.842 0.680 0.639
O 0.576 0.518 0.335
O 0.472 0.250 0.063
O 0.015 0.944 0.544
O 0.944 0.273 0.957
O 0.469 0.841 0.424
O 0.288 0.597 0.522
La has 8 to 10 O at 2.38–2.81 Å; Pr has 7 O at 2.24–2.68 Å; Mo has 4 to 6 O at 1.77–2.09 Å, not counting any longer bonds; O–O contacts of 1.47 Å.
By those neighbours, the La polyhedra share edges and faces with one another and form a three-dimensional network; the Pr polyhedra share edges with one another and form chains; the Mo polyhedra share corners with one another and form isolated groups. All the bonds between cations and anions together form a three-dimensional network.

A calculation below may use another cell or other axes, or relax the structure again.

## Magnetism of La4Pr3Mo4O24, polymorph F2

The report has this polymorph's magnetic study, which fixed its Hubbard U as follows.

Our DFT code, linear response in r²SCAN+U, polymorph F2, in a first state, with U in = Pr 4.0 eV, cell repeated 2×1×1
Crystal: 70 atoms, lattice volume = 932.276 Å³
The response gave no U.

Our DFT code, linear response in r²SCAN+U, polymorph F2, in the lowest state of an earlier search, with U in = Pr 1.82 eV, cell repeated 2×1×1
Crystal: 70 atoms, lattice volume = 932.276 Å³
Pr (atom 32 and its equivalents): n₀ = 2.2372, χ₀ = -0.0849 eV⁻¹, χ = -0.0672 eV⁻¹, U = 3.092 eV
Pr (atom 33 and its equivalents): n₀ = 2.1328, χ₀ = -0.8154 eV⁻¹, χ = -0.1218 eV⁻¹, U = 6.155 eV
Pr (atom 34 and its equivalents): n₀ = 2.0805, χ₀ = -0.9464 eV⁻¹, χ = -0.1358 eV⁻¹, U = 5.594 eV

Our DFT code, linear response in r²SCAN+U, polymorph F2, in the lowest state of an earlier search, with U in = Pr 4.95 eV, cell repeated 2×1×1
Crystal: 70 atoms, lattice volume = 932.276 Å³
The response gave no U.

Our DFT code, linear response in r²SCAN+U, polymorph F2, in the lowest state of that study, with U in = Pr 1.93 eV, cell repeated 2×1×1
Crystal: 70 atoms, lattice volume = 932.276 Å³
The response gave no U.

U by element, polymorph F2. The U used comes from the state before the last search, as the mean over that element's sites, and the last column is how far it moves when recalculated in that search's lowest state
element  U used (eV)  from              change (eV)
Pr       1.93         matched to HSE06  -0.15

## Molecular dynamics of La4Pr3Mo4O24, polymorph F2

Classical molecular dynamics in a learned interatomic potential, by velocity Verlet with stochastic rescaling of the velocities and of the cell, which sample the constant-temperature, constant-pressure ensemble. It asks whether the structure survives heat, where it melts, and how its atoms move. The nuclei are classical, which overstates the heat capacity and the expansion of light or stiffly bound atoms near room temperature, and understates their motion. The potential has no explicit electrons or spins. The runs last tens of picoseconds in small boxes, so surviving them shows that nothing happens quickly, and says nothing of slow decomposition.

Polymorph F2 has several orderings. Only F2-1 was run, and it stands for orderings that have 96% of the weight at 300 K. No run is long enough for the orderings to come to equilibrium, so each keeps the one that it began with unless atoms are seen to move.

### The box

Relaxed again in the learned potential, the cell has 35 atoms, with a = 5.345, b = 8.663 and c = 10.558 Å, α = 77.7°, β = 76.5° and γ = 89.9°. Its volume is 13.256 Å³ per atom, 0.4% less than in r²SCAN+rVV10. This is the smallest cell with its shortest edges, and all directions below refer to it.

| Atom | Element | x | y | z |
| --- | --- | --- | --- | --- |
| 1 | O | 0.6721 | 0.5483 | 0.9044 |
| 2 | O | 0.8985 | 0.5867 | 0.2719 |
| 3 | O | 0.6499 | 0.3241 | 0.1678 |
| 4 | O | 0.2566 | 0.9775 | 0.7277 |
| 5 | O | 0.3173 | 0.7648 | 0.1622 |
| 6 | O | 0.9707 | 0.0944 | 0.8971 |
| 7 | O | 0.7572 | 0.8731 | 0.7888 |
| 8 | O | 0.4132 | 0.8225 | 0.4107 |
| 9 | O | 0.9115 | 0.8505 | 0.3852 |
| 10 | O | 0.0812 | 0.3648 | 0.9661 |
| 11 | O | 0.5643 | 0.2488 | 0.9553 |
| 12 | O | 0.2081 | 0.6448 | 0.7003 |
| 13 | O | 0.5596 | 0.0251 | 0.1470 |
| 14 | O | 0.7591 | 0.6509 | 0.6517 |
| 15 | O | 0.6570 | 0.1631 | 0.7378 |
| 16 | O | 0.0240 | 0.0638 | 0.1319 |
| 17 | O | 0.0172 | 0.3036 | 0.2957 |
| 18 | O | 0.1473 | 0.3142 | 0.6508 |
| 19 | O | 0.4210 | 0.4841 | 0.3318 |
| 20 | O | 0.5565 | 0.7474 | 0.0626 |
| 21 | O | 0.9870 | 0.0570 | 0.5481 |
| 22 | O | 0.0762 | 0.7137 | 0.9487 |
| 23 | O | 0.5389 | 0.1634 | 0.4246 |
| 24 | O | 0.7106 | 0.4087 | 0.5172 |
| 25 | Mo | 0.8213 | 0.2150 | 0.0431 |
| 26 | Mo | 0.6867 | 0.3591 | 0.3654 |
| 27 | Mo | 0.9971 | 0.1203 | 0.7018 |
| 28 | Mo | 0.9212 | 0.6927 | 0.8193 |
| 29 | La | 0.0907 | 0.6102 | 0.4716 |
| 30 | La | 0.4873 | 0.4209 | 0.7514 |
| 31 | La | 0.2813 | 0.5060 | 0.1164 |
| 32 | La | 0.3719 | 0.9831 | 0.9477 |
| 33 | Pr | 0.5899 | 0.8912 | 0.5771 |
| 34 | Pr | 0.2122 | 0.0591 | 0.3203 |
| 35 | Pr | 0.7241 | 0.8105 | 0.2315 |

It was repeated 3×2×2 times, which gives 420 atoms and a box 15.6 Å wide at its narrowest. The time step was 2 fs, set by the lightest atom.

### Heating until it flows

Three independent runs began at 100 K and were heated at 20 K/ps at zero pressure, with the cell free to change size and shape. The first run's table has every element. Each row is a mean over 2 ps. An element's order is the projection of its 20 strongest Bragg amplitudes on those of the crystal at rest, Re Σ F(hkl) F₀(hkl)* / Σ |F₀(hkl)|². Vibration lowers it gently, and melting takes it to 0. Its move is the mean squared shift, in Å², of its atoms' mean positions since two rows before. The order counts as lost from where its mean over the atoms stays under 0.25, which sliding layers or turning groups can bring about too. The box flows from where every element's move stays over 1.5 Å².

| T (K) | Enthalpy (meV/atom) | V (Å³/atom) | O order | Mo order | La order | Pr order | Mean order | O move | Mo move | La move | Pr move |
| --- | --- | --- | --- | --- | --- | --- | --- | --- | --- | --- | --- |
| 120 | 0.0 | 13.313 | 0.99 | 0.99 | 0.99 | 1.00 | 0.99 | 0.00 | 0.00 | 0.00 | 0.00 |
| 160 | 10.4 | 13.324 | 0.98 | 0.99 | 0.99 | 1.00 | 0.99 | 0.00 | 0.00 | 0.00 | 0.00 |
| 200 | 21.7 | 13.353 | 0.98 | 0.99 | 0.99 | 0.99 | 0.98 | 0.00 | 0.00 | 0.00 | 0.00 |
| 240 | 30.5 | 13.354 | 0.98 | 0.99 | 0.98 | 0.99 | 0.98 | 0.00 | 0.00 | 0.00 | 0.00 |
| 280 | 40.7 | 13.354 | 0.97 | 0.99 | 0.98 | 0.99 | 0.98 | 0.00 | 0.00 | 0.00 | 0.00 |
| 320 | 54.3 | 13.386 | 0.96 | 0.99 | 0.98 | 0.99 | 0.97 | 0.00 | 0.00 | 0.00 | 0.00 |
| 360 | 62.6 | 13.413 | 0.96 | 0.99 | 0.98 | 0.99 | 0.97 | 0.01 | 0.00 | 0.00 | 0.00 |
| 400 | 72.1 | 13.438 | 0.95 | 0.99 | 0.97 | 0.99 | 0.96 | 0.00 | 0.00 | 0.00 | 0.00 |
| 440 | 85.7 | 13.450 | 0.95 | 0.99 | 0.97 | 0.98 | 0.96 | 0.00 | 0.00 | 0.00 | 0.00 |
| 480 | 96.4 | 13.473 | 0.94 | 0.98 | 0.97 | 0.98 | 0.95 | 0.01 | 0.00 | 0.00 | 0.00 |
| 520 | 106.8 | 13.490 | 0.93 | 0.98 | 0.97 | 0.98 | 0.95 | 0.00 | 0.00 | 0.00 | 0.00 |
| 560 | 121.1 | 13.490 | 0.93 | 0.98 | 0.96 | 0.98 | 0.94 | 0.00 | 0.00 | 0.00 | 0.00 |
| 600 | 126.5 | 13.476 | 0.93 | 0.98 | 0.96 | 0.98 | 0.94 | 0.00 | 0.00 | 0.00 | 0.00 |
| 640 | 142.8 | 13.565 | 0.92 | 0.98 | 0.95 | 0.97 | 0.94 | 0.00 | 0.00 | 0.00 | 0.00 |
| 680 | 152.2 | 13.562 | 0.91 | 0.97 | 0.95 | 0.97 | 0.93 | 0.00 | 0.00 | 0.00 | 0.00 |
| 720 | 165.4 | 13.580 | 0.91 | 0.98 | 0.95 | 0.97 | 0.93 | 0.00 | 0.00 | 0.00 | 0.00 |
| 760 | 169.5 | 13.564 | 0.89 | 0.98 | 0.94 | 0.97 | 0.91 | 0.01 | 0.00 | 0.00 | 0.00 |
| 800 | 184.4 | 13.611 | 0.90 | 0.98 | 0.94 | 0.97 | 0.92 | 0.00 | 0.00 | 0.00 | 0.00 |
| 840 | 196.4 | 13.642 | 0.89 | 0.97 | 0.94 | 0.96 | 0.91 | 0.01 | 0.00 | 0.00 | 0.00 |
| 880 | 205.2 | 13.634 | 0.88 | 0.97 | 0.93 | 0.96 | 0.90 | 0.01 | 0.00 | 0.00 | 0.00 |
| 920 | 219.8 | 13.683 | 0.87 | 0.96 | 0.93 | 0.96 | 0.89 | 0.01 | 0.00 | 0.00 | 0.00 |
| 960 | 222.6 | 13.715 | 0.86 | 0.96 | 0.93 | 0.96 | 0.89 | 0.01 | 0.00 | 0.00 | 0.00 |
| 1000 | 244.0 | 13.757 | 0.86 | 0.96 | 0.92 | 0.96 | 0.89 | 0.01 | 0.00 | 0.00 | 0.00 |
| 1040 | 248.3 | 13.755 | 0.85 | 0.96 | 0.92 | 0.95 | 0.88 | 0.01 | 0.01 | 0.01 | 0.01 |
| 1080 | 258.5 | 13.777 | 0.83 | 0.95 | 0.91 | 0.95 | 0.87 | 0.01 | 0.01 | 0.00 | 0.01 |
| 1120 | 278.2 | 13.850 | 0.83 | 0.96 | 0.91 | 0.95 | 0.86 | 0.02 | 0.01 | 0.01 | 0.01 |
| 1160 | 291.4 | 13.855 | 0.82 | 0.95 | 0.90 | 0.94 | 0.85 | 0.02 | 0.01 | 0.01 | 0.01 |
| 1200 | 311.3 | 13.898 | 0.80 | 0.93 | 0.89 | 0.94 | 0.84 | 0.04 | 0.01 | 0.02 | 0.01 |
| 1240 | 320.7 | 14.049 | 0.73 | 0.91 | 0.87 | 0.93 | 0.79 | 0.13 | 0.04 | 0.02 | 0.02 |
| 1280 | 331.6 | 14.043 | 0.70 | 0.91 | 0.86 | 0.93 | 0.76 | 0.27 | 0.04 | 0.04 | 0.02 |
| 1320 | 337.3 | 14.009 | 0.73 | 0.91 | 0.88 | 0.93 | 0.78 | 0.20 | 0.03 | 0.03 | 0.02 |
| 1360 | 340.9 | 13.991 | 0.75 | 0.93 | 0.88 | 0.93 | 0.80 | 0.15 | 0.04 | 0.03 | 0.03 |
| 1400 | 381.5 | 14.222 | 0.70 | 0.91 | 0.86 | 0.91 | 0.76 | 0.08 | 0.03 | 0.03 | 0.02 |
| 1440 | 385.4 | 14.210 | 0.67 | 0.90 | 0.84 | 0.91 | 0.73 | 0.20 | 0.02 | 0.02 | 0.01 |
| 1480 | 391.6 | 14.207 | 0.62 | 0.88 | 0.84 | 0.90 | 0.70 | 0.52 | 0.07 | 0.06 | 0.03 |
| 1520 | 409.6 | 14.297 | 0.60 | 0.87 | 0.84 | 0.91 | 0.68 | 0.46 | 0.06 | 0.07 | 0.03 |
| 1560 | 405.1 | 14.253 | 0.58 | 0.85 | 0.81 | 0.91 | 0.66 | 0.54 | 0.08 | 0.08 | 0.06 |
| 1600 | 436.9 | 14.597 | 0.46 | 0.78 | 0.75 | 0.86 | 0.57 | 0.64 | 0.12 | 0.11 | 0.08 |
| 1640 | 452.3 | 14.772 | 0.38 | 0.70 | 0.72 | 0.84 | 0.49 | 1.11 | 0.24 | 0.15 | 0.10 |
| 1680 | 482.9 | 14.781 | 0.35 | 0.76 | 0.73 | 0.85 | 0.49 | 1.45 | 0.18 | 0.14 | 0.08 |
| 1720 | 487.7 | 14.840 | 0.34 | 0.79 | 0.76 | 0.85 | 0.48 | 1.63 | 0.29 | 0.24 | 0.14 |
| 1760 | 498.0 | 14.814 | 0.32 | 0.80 | 0.78 | 0.86 | 0.47 | 1.63 | 0.18 | 0.16 | 0.09 |
| 1800 | 488.4 | 14.697 | 0.36 | 0.81 | 0.81 | 0.86 | 0.50 | 1.34 | 0.16 | 0.13 | 0.08 |
| 1840 | 491.5 | 14.692 | 0.34 | 0.84 | 0.83 | 0.88 | 0.50 | 0.89 | 0.09 | 0.08 | 0.04 |
| 1880 | 497.8 | 14.639 | 0.35 | 0.83 | 0.83 | 0.87 | 0.50 | 0.70 | 0.08 | 0.08 | 0.08 |
| 1920 | 533.9 | 14.851 | 0.31 | 0.81 | 0.81 | 0.86 | 0.47 | 0.38 | 0.05 | 0.04 | 0.03 |
| 1960 | 543.7 | 14.898 | 0.31 | 0.80 | 0.78 | 0.85 | 0.46 | 0.62 | 0.07 | 0.07 | 0.04 |
| 2000 | 564.8 | 14.855 | 0.31 | 0.81 | 0.79 | 0.85 | 0.47 | 0.85 | 0.09 | 0.10 | 0.06 |
| 2040 | 572.0 | 15.023 | 0.30 | 0.77 | 0.79 | 0.85 | 0.45 | 1.31 | 0.14 | 0.10 | 0.07 |
| 2080 | 597.5 | 15.245 | 0.26 | 0.68 | 0.71 | 0.81 | 0.40 | 1.90 | 0.16 | 0.12 | 0.06 |
| 2120 | 633.9 | 15.558 | 0.26 | 0.63 | 0.63 | 0.74 | 0.38 | 2.55 | 0.21 | 0.19 | 0.13 |
| 2160 | 673.5 | 16.104 | 0.08 | 0.42 | 0.40 | 0.54 | 0.19 | 4.39 | 0.97 | 0.82 | 0.61 |
| 2200 | 685.4 | 16.708 | 0.05 | 0.27 | 0.27 | 0.42 | 0.13 | 6.28 | 1.57 | 1.92 | 1.44 |
| 2240 | 711.8 | 16.818 | 0.03 | 0.14 | 0.16 | 0.27 | 0.07 | 6.99 | 2.48 | 2.93 | 1.95 |
| 2280 | 740.1 | 16.813 | 0.02 | 0.09 | 0.12 | 0.18 | 0.06 | 6.63 | 2.92 | 4.25 | 2.35 |
| 2320 | 753.9 | 17.098 | 0.00 | 0.08 | 0.05 | 0.17 | 0.03 | 9.48 | 5.52 | 5.79 | 3.85 |
| 2360 | 751.0 | 17.634 | 0.00 | 0.06 | 0.04 | 0.11 | 0.02 | 10.78 | 6.15 | 6.15 | 5.52 |
| 2400 | 795.6 | 17.840 | 0.02 | 0.03 | -0.01 | 0.07 | 0.02 | 12.11 | 7.19 | 6.25 | 7.70 |
| 2440 | 812.4 | 18.192 | 0.01 | -0.01 | -0.02 | -0.02 | 0.00 | 12.45 | 6.72 | 6.63 | 8.07 |

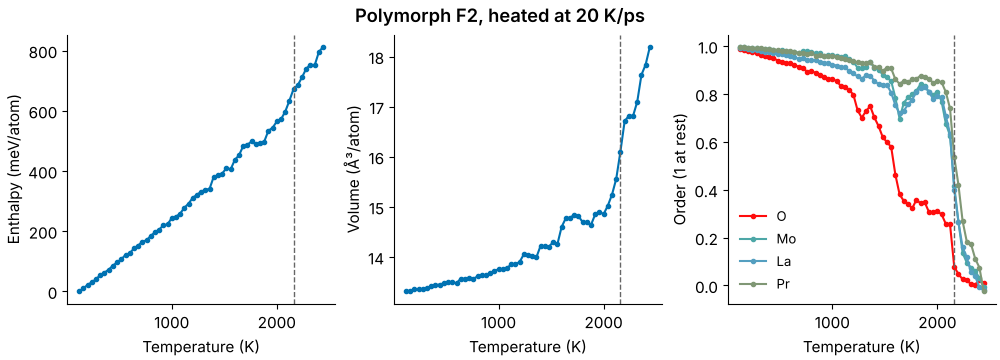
The enthalpy (from the first point), volume and each element's order as polymorph F2 is heated at 20 K/ps in the learned potential. The dashed line, at 2160 K, is where the order's mean over the atoms falls under 0.25 for good.

Heated at 20 K/ps, the crystal lost its order at about 2160 K, and all its atoms flowed from about 2240 K. A perfect crystal with no surface superheats at this rate, so it would melt below where it flowed.

Another run, with the order's mean over the atoms, and the least move among the elements:

| T (K) | Enthalpy (meV/atom) | V (Å³/atom) | Mean order | Move |
| --- | --- | --- | --- | --- |
| 120 | 0.0 | 13.322 | 0.99 | 0.00 |
| 160 | 10.1 | 13.331 | 0.99 | 0.00 |
| 200 | 20.5 | 13.341 | 0.98 | 0.00 |
| 240 | 32.1 | 13.351 | 0.98 | 0.00 |
| 280 | 41.6 | 13.381 | 0.97 | 0.00 |
| 320 | 53.2 | 13.377 | 0.97 | 0.00 |
| 360 | 63.0 | 13.425 | 0.97 | 0.00 |
| 400 | 74.0 | 13.454 | 0.96 | 0.00 |
| 440 | 84.0 | 13.452 | 0.96 | 0.00 |
| 480 | 92.3 | 13.443 | 0.95 | 0.00 |
| 520 | 104.1 | 13.482 | 0.94 | 0.00 |
| 560 | 120.4 | 13.512 | 0.94 | 0.00 |
| 600 | 129.1 | 13.560 | 0.94 | 0.00 |
| 640 | 135.6 | 13.525 | 0.94 | 0.00 |
| 680 | 147.8 | 13.544 | 0.93 | 0.00 |
| 720 | 161.7 | 13.550 | 0.93 | 0.00 |
| 760 | 172.6 | 13.600 | 0.92 | 0.00 |
| 800 | 187.1 | 13.577 | 0.91 | 0.00 |
| 840 | 203.0 | 13.664 | 0.90 | 0.00 |
| 880 | 207.3 | 13.645 | 0.90 | 0.00 |
| 920 | 211.3 | 13.643 | 0.91 | 0.00 |
| 960 | 227.7 | 13.698 | 0.88 | 0.00 |
| 1000 | 246.0 | 13.686 | 0.88 | 0.00 |
| 1040 | 254.1 | 13.739 | 0.87 | 0.00 |
| 1080 | 263.8 | 13.751 | 0.88 | 0.01 |
| 1120 | 275.1 | 13.778 | 0.87 | 0.00 |
| 1160 | 286.9 | 13.848 | 0.86 | 0.01 |
| 1200 | 304.2 | 13.828 | 0.85 | 0.00 |
| 1240 | 306.9 | 13.805 | 0.86 | 0.01 |
| 1280 | 315.9 | 13.911 | 0.83 | 0.01 |
| 1320 | 342.6 | 13.951 | 0.83 | 0.01 |
| 1360 | 367.7 | 14.101 | 0.78 | 0.02 |
| 1400 | 363.4 | 14.118 | 0.77 | 0.02 |
| 1440 | 379.7 | 14.169 | 0.74 | 0.02 |
| 1480 | 378.7 | 14.137 | 0.72 | 0.02 |
| 1520 | 389.0 | 14.146 | 0.75 | 0.04 |
| 1560 | 419.8 | 14.300 | 0.71 | 0.03 |
| 1600 | 427.9 | 14.387 | 0.65 | 0.06 |
| 1640 | 451.8 | 14.611 | 0.60 | 0.04 |
| 1680 | 483.5 | 14.626 | 0.57 | 0.06 |
| 1720 | 501.7 | 14.762 | 0.46 | 0.09 |
| 1760 | 519.5 | 14.824 | 0.43 | 0.14 |
| 1800 | 501.1 | 14.795 | 0.43 | 0.14 |
| 1840 | 509.3 | 14.793 | 0.41 | 0.09 |
| 1880 | 533.2 | 14.789 | 0.39 | 0.09 |
| 1920 | 548.5 | 15.047 | 0.39 | 0.12 |
| 1960 | 553.2 | 14.863 | 0.44 | 0.11 |
| 2000 | 592.1 | 15.370 | 0.36 | 0.14 |
| 2040 | 623.2 | 15.278 | 0.35 | 0.13 |
| 2080 | 656.3 | 15.778 | 0.24 | 0.48 |
| 2120 | 646.3 | 16.282 | 0.09 | 1.64 |
| 2160 | 695.3 | 16.963 | 0.03 | 2.01 |
| 2200 | 722.1 | 16.910 | 0.02 | 3.54 |
| 2240 | 726.1 | 17.180 | 0.00 | 3.15 |
| 2280 | 749.2 | 17.536 | 0.00 | 3.70 |
| 2320 | 736.5 | 17.205 | 0.00 | 4.18 |

Another run, with the order's mean over the atoms, and the least move among the elements:

| T (K) | Enthalpy (meV/atom) | V (Å³/atom) | Mean order | Move |
| --- | --- | --- | --- | --- |
| 120 | 0.0 | 13.311 | 0.99 | 0.00 |
| 160 | 10.9 | 13.327 | 0.98 | 0.00 |
| 200 | 20.8 | 13.368 | 0.98 | 0.00 |
| 240 | 31.9 | 13.348 | 0.98 | 0.00 |
| 280 | 43.2 | 13.375 | 0.97 | 0.00 |
| 320 | 51.5 | 13.384 | 0.97 | 0.00 |
| 360 | 64.2 | 13.429 | 0.96 | 0.00 |
| 400 | 75.4 | 13.442 | 0.96 | 0.00 |
| 440 | 84.7 | 13.433 | 0.96 | 0.00 |
| 480 | 91.8 | 13.433 | 0.95 | 0.00 |
| 520 | 101.4 | 13.449 | 0.95 | 0.00 |
| 560 | 120.0 | 13.514 | 0.94 | 0.00 |
| 600 | 129.1 | 13.522 | 0.94 | 0.00 |
| 640 | 143.4 | 13.505 | 0.93 | 0.00 |
| 680 | 151.9 | 13.541 | 0.93 | 0.00 |
| 720 | 161.0 | 13.587 | 0.93 | 0.00 |
| 760 | 171.6 | 13.580 | 0.92 | 0.00 |
| 800 | 177.0 | 13.612 | 0.91 | 0.00 |
| 840 | 196.1 | 13.635 | 0.90 | 0.00 |
| 880 | 208.3 | 13.644 | 0.90 | 0.00 |
| 920 | 225.0 | 13.641 | 0.90 | 0.00 |
| 960 | 227.5 | 13.683 | 0.90 | 0.00 |
| 1000 | 237.8 | 13.657 | 0.88 | 0.00 |
| 1040 | 259.4 | 13.730 | 0.87 | 0.00 |
| 1080 | 270.1 | 13.810 | 0.86 | 0.00 |
| 1120 | 276.8 | 13.826 | 0.87 | 0.01 |
| 1160 | 279.7 | 13.734 | 0.87 | 0.01 |
| 1200 | 293.0 | 13.797 | 0.85 | 0.01 |
| 1240 | 310.7 | 13.849 | 0.84 | 0.01 |
| 1280 | 328.7 | 13.931 | 0.82 | 0.01 |
| 1320 | 328.1 | 13.931 | 0.84 | 0.01 |
| 1360 | 339.2 | 13.938 | 0.84 | 0.01 |
| 1400 | 358.4 | 13.999 | 0.80 | 0.01 |
| 1440 | 374.8 | 14.175 | 0.72 | 0.03 |
| 1480 | 384.0 | 14.085 | 0.75 | 0.02 |
| 1520 | 403.3 | 14.260 | 0.67 | 0.03 |
| 1560 | 410.6 | 14.400 | 0.58 | 0.05 |
| 1600 | 436.5 | 14.534 | 0.46 | 0.10 |
| 1640 | 449.6 | 14.517 | 0.49 | 0.06 |
| 1680 | 446.8 | 14.482 | 0.49 | 0.07 |
| 1720 | 456.3 | 14.366 | 0.51 | 0.03 |
| 1760 | 451.8 | 14.362 | 0.52 | 0.04 |
| 1800 | 461.6 | 14.432 | 0.50 | 0.02 |
| 1840 | 500.2 | 14.520 | 0.50 | 0.02 |
| 1880 | 502.3 | 14.688 | 0.50 | 0.06 |
| 1920 | 527.3 | 14.750 | 0.48 | 0.05 |
| 1960 | 542.2 | 14.860 | 0.45 | 0.07 |
| 2000 | 570.0 | 15.034 | 0.43 | 0.07 |
| 2040 | 550.5 | 14.868 | 0.45 | 0.06 |
| 2080 | 608.5 | 15.207 | 0.39 | 0.09 |
| 2120 | 608.2 | 15.481 | 0.37 | 0.13 |
| 2160 | 665.4 | 15.900 | 0.27 | 0.27 |
| 2200 | 664.4 | 16.160 | 0.24 | 0.53 |
| 2240 | 705.2 | 16.658 | 0.13 | 0.81 |
| 2280 | 747.6 | 17.315 | 0.06 | 1.85 |
| 2320 | 785.0 | 17.589 | 0.02 | 4.20 |
| 2360 | 776.6 | 17.813 | 0.01 | 4.58 |
| 2400 | 799.6 | 18.023 | 0.01 | 5.49 |
| 2440 | 808.0 | 17.815 | 0.00 | 4.62 |

Read in the same way, the runs give:

| Run | Order lost (K) | Flows (K) |
| --- | --- | --- |
| 1 | 2160 | 2240 |
| 2 | 2080 | 2120 |
| 3 | 2200 | 2280 |

Over 3 independent heating runs the order was lost at 2147 ± 35 K. That error is the runs' scatter, and leaves out the potential's own. It is the standard error of the mean, or half the step between rows if that is larger.

### The crystal beside its own melt

A second copy of the box was melted, and cooled to 1600 K. That melt and the crystal were each followed there for 8 ps at zero pressure. The enthalpy is from the crystal at rest. Errors are from five blocks, and are doubled, since blocks so short are correlated.

|  | Enthalpy (meV/atom) | V (Å³/atom) |
| --- | --- | --- |
| Crystal | 465.6 ± 14.9 | 14.501 ± 0.136 |
| Melt | 547.3 ± 5.3 | 16.423 ± 0.235 |

So the heat of melting at that temperature is 547.3 − 465.6 = 82 ± 16 meV per atom, and the volume changes by 16.423/14.501 − 1 = 13%. A melt that is thick at that temperature may not have had time to settle, which those errors leave out.

A surface takes away the barrier to melting, so such a melt was stacked on a slab of the crystal 32.2 Å thick, cut across the a axis where that leaves the least dipole. That gave 1260 atoms, 51.5 Å long, with two interfaces of 381 Å². Copies settled for 4 ps at each temperature and then ran for 40 ps at zero pressure. Melting takes up heat and freezing gives it out, so the enthalpy shows which side grows. The table has it in meV per atom, from the mean of each run's first three values.

| Time (ps) | 1280 K | 1440 K | 1600 K | 1760 K | 1920 K | 2070 K |
| --- | --- | --- | --- | --- | --- | --- |
| 1 | 5.5 | -4.4 | -3.2 | -0.3 | -0.3 | -10.1 |
| 3 | 0.1 | -0.3 | 3.2 | -3.3 | -4.8 | 8.8 |
| 5 | -5.6 | 4.7 | -0.1 | 3.6 | 5.1 | 1.2 |
| 7 | -4.4 | 3.1 | 5.2 | -1.4 | 7.1 | 12.5 |
| 9 | -5.4 | -1.5 | 5.4 | 7.4 | 5.9 | 12.8 |
| 11 | -9.5 | -2.2 | 1.6 | 4.3 | 11.5 | 5.4 |
| 13 | -3.7 | -2.2 | -8.3 | 5.5 | 20.0 | 13.0 |
| 15 | -4.2 | -5.8 | -6.8 | 15.7 | 24.3 | 11.2 |
| 17 | -12.6 | -12.4 | -10.8 | 11.0 | 28.5 | 15.3 |
| 19 | -9.8 | -8.8 | -16.7 | 10.2 | 32.5 | 12.8 |
| 21 | -6.9 | -15.1 | -22.8 | 2.9 | 33.8 | 16.8 |
| 23 | -8.0 | -8.6 | -27.3 | 0.8 | 27.2 | 10.0 |
| 25 | -8.3 | -9.5 | -24.5 | 4.8 | 30.7 | -1.0 |
| 27 | -9.7 | -19.6 | -22.4 | 8.2 | 46.4 | 15.0 |
| 29 | -13.7 | -10.3 | -10.4 | 17.1 | 41.8 | 20.2 |
| 31 | -13.8 | -15.1 | -12.1 | 13.7 | 35.5 | 20.9 |
| 33 | -9.7 | -20.5 | -8.3 | 18.9 | 31.4 | 4.6 |
| 35 | -9.3 | -20.8 | -27.3 | 22.8 | 36.9 | 12.8 |
| 37 | -16.3 | -20.8 | -16.2 | 22.7 | 41.0 | 4.1 |
| 39 | -14.0 | -22.7 | -19.0 | 24.6 | 35.3 | 10.6 |

The mean of the last three values, over the heat of melting of 82 meV per atom, is the run's rise, which is about the share of the box that melted between those times. It misses what melted sooner, so it can be small in a hot run whose slab has gone. Its error is from the scatter between successive values, taken 1.6 times since they are correlated. The table also gives the share of each element's atoms in the slab that ended within 1.5 Å of where they began, and the share of the melt's atoms within 0.7 Å of the crystal's lattice, carried on beyond its faces, at the start and at the end. A run melts if its rise is over 6% and over twice its error. If instead no element kept 30% of its places, its slab counts as gone, by melting while it settled, provided that a colder run melted. Otherwise it has only left its places, as sliding would do too. It grows if half the melt ends on the lattice, or if the enthalpy fell by 6% and the share on the lattice rose by 10 points, since a cold melt also gives out heat by relaxing.

| T (K) | Rise (%) | O kept (%) | Mo kept (%) | La kept (%) | Pr kept (%) | Melt on the lattice (%) | Verdict |
| --- | --- | --- | --- | --- | --- | --- | --- |
| 1280 | -16 ± 4 | 65 | 96 | 96 | 99 | 9 to 6 | steady |
| 1440 | -26 ± 5 | 47 | 94 | 89 | 89 | 6 to 5 | steady |
| 1600 | -26 ± 8 | 37 | 94 | 92 | 92 | 6 to 7 | steady |
| 1760 | 29 ± 6 | 10 | 45 | 58 | 57 | 5 to 6 | melts |
| 1920 | 46 ± 7 | 1 | 3 | 2 | 0 | 6 to 4 | melts |
| 2070 | 11 ± 10 | 1 | 3 | 1 | 0 | 4 to 3 | slab gone |

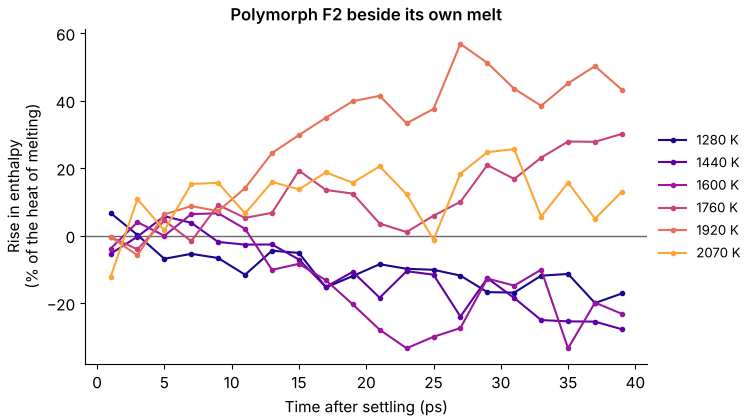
The enthalpy of a box of polymorph F2 and its melt against time, at 6 temperatures, from each run's start and as a share of the heat of melting. A rising line is melting, and a falling one is growth or a relaxing melt. A level line is a slab that neither melts nor grows, or one that has already gone. At 2070 K the slab had gone, but any rise from the run's start to its end is too small or too uncertain to show by itself that it melted.

Beside its own melt it melted from 1760 K, and at 1600 K did not clearly melt in 40 ps. It was never seen to grow, so the melting point may be well below 1760 K, and below runs in which the slab stood. A complex crystal grows far more slowly than it melts, and a slab this thin can melt a little below the bulk. This is melting to a liquid of the same composition, and a real sample may first split into other compounds, which takes longer than any of these runs.

### Runs at fixed temperatures

Independent runs began from the crystal at rest. Each settled for 10 ps and was measured for 20 ps at zero pressure, and then ran for 20 ps in its mean cell with a weak thermostat, so that the vibrations are undisturbed. The temperatures were chosen from the runs above. The enthalpy is measured from the crystal at rest, and errors are from five blocks.

| T set (K) | T found (K) | Enthalpy (meV/atom) | V (Å³/atom) | a (Å) | b (Å) | c (Å) | α (°) | β (°) | γ (°) |
| --- | --- | --- | --- | --- | --- | --- | --- | --- | --- |
| 300 | 301 | 76.8 ± 0.5 | 13.387 ± 0.002 | 5.361 ± 0.001 | 8.688 ± 0.002 | 10.595 ± 0.006 | 78.07 ± 0.04 | 76.33 ± 0.06 | 90.02 ± 0.02 |
| 625 | 625 | 164.8 ± 0.9 | 13.530 ± 0.008 | 5.382 ± 0.004 | 8.711 ± 0.004 | 10.646 ± 0.006 | 78.33 ± 0.08 | 75.95 ± 0.07 | 89.70 ± 0.05 |
| 950 | 949 | 255.2 ± 2.1 | 13.696 ± 0.016 | 5.397 ± 0.005 | 8.734 ± 0.005 | 10.705 ± 0.009 | 78.58 ± 0.05 | 75.98 ± 0.12 | 89.72 ± 0.12 |
| 1300 | 1304 | 368.9 ± 2.3 | 14.053 ± 0.022 | 5.440 ± 0.018 | 8.743 ± 0.030 | 10.882 ± 0.015 | 79.49 ± 0.13 | 75.36 ± 0.20 | 89.44 ± 0.12 |
| 1625 | 1637 | 462.3 ± 7.8 | 14.477 ± 0.040 | 5.519 ± 0.010 | 8.833 ± 0.030 | 10.978 ± 0.044 | 79.36 ± 0.29 | 74.69 ± 0.32 | 89.46 ± 0.31 |

A run that is still changing shows a drift. These are successive tenths of each measured stretch, as the enthalpy in meV per atom and V in Å³ per atom.

| Tenth | 300 K | 625 K | 950 K | 1300 K | 1625 K |
| --- | --- | --- | --- | --- | --- |
| 1 | 76.9, 13.404 | 162.4, 13.552 | 258.7, 13.737 | 363.2, 13.921 | 481.4, 14.579 |
| 2 | 77.6, 13.377 | 165.2, 13.519 | 257.8, 13.745 | 368.3, 14.076 | 476.2, 14.647 |
| 3 | 76.2, 13.390 | 166.7, 13.525 | 247.4, 13.664 | 370.9, 14.075 | 492.4, 14.500 |
| 4 | 74.9, 13.392 | 165.6, 13.530 | 247.5, 13.620 | 383.0, 14.071 | 474.6, 14.427 |
| 5 | 76.3, 13.389 | 163.7, 13.499 | 252.8, 13.693 | 365.4, 14.140 | 461.2, 14.570 |
| 6 | 75.5, 13.382 | 160.3, 13.512 | 254.8, 13.684 | 367.9, 14.105 | 441.8, 14.365 |
| 7 | 79.0, 13.387 | 164.2, 13.536 | 260.2, 13.726 | 370.5, 14.055 | 440.7, 14.461 |
| 8 | 77.2, 13.384 | 165.5, 13.575 | 256.8, 13.706 | 358.0, 14.066 | 455.4, 14.504 |
| 9 | 75.7, 13.378 | 165.9, 13.546 | 259.8, 13.731 | 371.8, 14.035 | 451.9, 14.366 |
| 10 | 78.8, 13.382 | 168.2, 13.509 | 256.0, 13.655 | 370.3, 13.984 | 447.0, 14.352 |

Straight lines were put through the runs at 300, 625 and 950 K. They take the two coldest runs, and further ones for as long as the framework stands, no element diffuses and the relaxed frame stays within 3 meV per atom of the coldest's (below). A line's slope is Σ (T − T̄) y / Σ (T − T̄)², where T is the temperature found and Σ (T − T̄)² = 209952 K². With y = ln V, the volume's expansion is 7.407/209952 = 35 ± 2 × 10⁻⁶/K. The same for a, b and c gives 10 ± 1, 8 ± 1 and 16 ± 2 × 10⁻⁶/K. With y the enthalpy in meV, the heat capacity is 57791/209952 = 0.2753 meV/K per atom, or 3.19 ± 0.04 k. The errors are from the blocks' errors, or from the points' scatter about the line where that is larger. These are means over that range with classical nuclei, and a classical harmonic crystal has exactly 3 k.

### Whether it survives

The last frame of each run was relaxed at 0 K, cell and all. A crystal that only vibrated returns to its starting energy, one that gathered defects ends above it, and an end below it is a lower structure or distortion that this box can hold. The framework counts as standing if the order's mean over the atoms is over 0.2 and some element's is over 0.3.

| T (K) | O order | Mo order | La order | Pr order | Mean order | Relaxed energy (meV/atom) | Relaxed V (Å³/atom) | Atoms off their sites |
| --- | --- | --- | --- | --- | --- | --- | --- | --- |
| 300 | 0.96 | 0.99 | 0.98 | 0.99 | 0.97 | -2.2 | 13.275 | 0 |
| 625 | 0.92 | 0.98 | 0.96 | 0.97 | 0.93 | -1.4 | 13.275 | 0 |
| 950 | 0.87 | 0.96 | 0.93 | 0.96 | 0.90 | -1.0 | 13.251 | 0 |
| 1300 | 0.71 | 0.91 | 0.87 | 0.93 | 0.77 | 6.2 | 13.355 | 23 O, 2 Mo |
| 1625 | 0.37 | 0.86 | 0.86 | 0.89 | 0.53 | -4.1 | 13.525 | 116 O, 1 Mo |

The framework stood for 50 ps at 300, 625, 950, 1300 and 1625 K. That from 1625 K ended 4.1 meV per atom below the starting structure, with 117 atoms more than 0.7 Å from any starting site of their element, and 300, 625 and 950 K gave a lower state too. That from 1300 K ended 6.2 meV per atom above the starting structure, with 25 atoms more than 0.7 Å from any starting site of their element. O changed place at 1300 and 1625 K without travelling far, whether by hops, by groups that turn or by a part that slid.

### Thermal motion

The atoms' paths were followed over the last 40 ps of each run.

The mean squared displacement of O, in Å²:

| Time (ps) | 300 K | 625 K | 950 K | 1300 K | 1625 K |
| --- | --- | --- | --- | --- | --- |
| 0.05 | 0.041 | 0.090 | 0.137 | 0.197 | 0.258 |
| 0.10 | 0.051 | 0.117 | 0.184 | 0.288 | 0.390 |
| 0.15 | 0.059 | 0.134 | 0.212 | 0.345 | 0.472 |
| 0.25 | 0.062 | 0.145 | 0.233 | 0.400 | 0.544 |
| 0.45 | 0.057 | 0.135 | 0.226 | 0.427 | 0.592 |
| 0.75 | 0.053 | 0.130 | 0.216 | 0.446 | 0.620 |
| 1.35 | 0.057 | 0.134 | 0.220 | 0.491 | 0.700 |
| 2.30 | 0.057 | 0.135 | 0.219 | 0.541 | 0.790 |
| 4.00 | 0.058 | 0.134 | 0.220 | 0.613 | 0.924 |
| 6.00 | 0.059 | 0.137 | 0.219 | 0.689 | 1.055 |
| 8.00 | 0.060 | 0.130 | 0.225 | 0.736 | 1.192 |
| 10.00 | 0.062 | 0.129 | 0.218 | 0.827 | 1.308 |
| 12.00 | 0.061 | 0.134 | 0.224 | 0.855 | 1.443 |
| 14.00 | 0.061 | 0.134 | 0.218 | 0.933 | 1.614 |
| 16.00 | 0.062 | 0.131 | 0.228 | 0.989 | 1.694 |

The mean squared displacement of Mo, in Å²:

| Time (ps) | 300 K | 625 K | 950 K | 1300 K | 1625 K |
| --- | --- | --- | --- | --- | --- |
| 0.05 | 0.012 | 0.026 | 0.038 | 0.053 | 0.068 |
| 0.10 | 0.026 | 0.057 | 0.085 | 0.123 | 0.167 |
| 0.15 | 0.034 | 0.074 | 0.112 | 0.169 | 0.236 |
| 0.25 | 0.033 | 0.076 | 0.118 | 0.192 | 0.268 |
| 0.45 | 0.029 | 0.068 | 0.110 | 0.191 | 0.269 |
| 0.75 | 0.027 | 0.063 | 0.101 | 0.185 | 0.250 |
| 1.35 | 0.029 | 0.066 | 0.103 | 0.195 | 0.272 |
| 2.30 | 0.028 | 0.067 | 0.102 | 0.202 | 0.271 |
| 4.00 | 0.029 | 0.067 | 0.103 | 0.206 | 0.282 |
| 6.00 | 0.029 | 0.068 | 0.104 | 0.214 | 0.286 |
| 8.00 | 0.030 | 0.064 | 0.109 | 0.211 | 0.296 |
| 10.00 | 0.032 | 0.066 | 0.104 | 0.224 | 0.303 |
| 12.00 | 0.031 | 0.065 | 0.104 | 0.228 | 0.314 |
| 14.00 | 0.029 | 0.066 | 0.099 | 0.229 | 0.312 |
| 16.00 | 0.031 | 0.064 | 0.101 | 0.230 | 0.298 |

The mean squared displacement of La, in Å²:

| Time (ps) | 300 K | 625 K | 950 K | 1300 K | 1625 K |
| --- | --- | --- | --- | --- | --- |
| 0.05 | 0.012 | 0.025 | 0.037 | 0.051 | 0.065 |
| 0.10 | 0.034 | 0.071 | 0.107 | 0.149 | 0.191 |
| 0.15 | 0.047 | 0.101 | 0.155 | 0.225 | 0.290 |
| 0.25 | 0.045 | 0.100 | 0.162 | 0.262 | 0.346 |
| 0.45 | 0.037 | 0.082 | 0.136 | 0.228 | 0.309 |
| 0.75 | 0.035 | 0.079 | 0.130 | 0.224 | 0.289 |
| 1.35 | 0.037 | 0.082 | 0.131 | 0.231 | 0.307 |
| 2.30 | 0.036 | 0.084 | 0.132 | 0.237 | 0.306 |
| 4.00 | 0.036 | 0.081 | 0.131 | 0.242 | 0.317 |
| 6.00 | 0.037 | 0.081 | 0.132 | 0.247 | 0.311 |
| 8.00 | 0.037 | 0.082 | 0.133 | 0.253 | 0.335 |
| 10.00 | 0.041 | 0.083 | 0.137 | 0.266 | 0.331 |
| 12.00 | 0.036 | 0.084 | 0.137 | 0.263 | 0.327 |
| 14.00 | 0.039 | 0.084 | 0.131 | 0.277 | 0.345 |
| 16.00 | 0.039 | 0.081 | 0.126 | 0.266 | 0.333 |

The mean squared displacement of Pr, in Å²:

| Time (ps) | 300 K | 625 K | 950 K | 1300 K | 1625 K |
| --- | --- | --- | --- | --- | --- |
| 0.05 | 0.011 | 0.024 | 0.036 | 0.049 | 0.063 |
| 0.10 | 0.030 | 0.066 | 0.099 | 0.138 | 0.178 |
| 0.15 | 0.041 | 0.093 | 0.141 | 0.201 | 0.262 |
| 0.25 | 0.043 | 0.100 | 0.157 | 0.236 | 0.310 |
| 0.45 | 0.035 | 0.085 | 0.135 | 0.213 | 0.284 |
| 0.75 | 0.032 | 0.077 | 0.123 | 0.202 | 0.259 |
| 1.35 | 0.035 | 0.083 | 0.127 | 0.207 | 0.277 |
| 2.30 | 0.033 | 0.082 | 0.125 | 0.213 | 0.272 |
| 4.00 | 0.034 | 0.081 | 0.131 | 0.223 | 0.277 |
| 6.00 | 0.035 | 0.083 | 0.124 | 0.228 | 0.269 |
| 8.00 | 0.034 | 0.078 | 0.126 | 0.213 | 0.268 |
| 10.00 | 0.035 | 0.082 | 0.128 | 0.230 | 0.286 |
| 12.00 | 0.035 | 0.083 | 0.130 | 0.228 | 0.271 |
| 14.00 | 0.037 | 0.081 | 0.121 | 0.243 | 0.279 |
| 16.00 | 0.035 | 0.081 | 0.127 | 0.222 | 0.280 |

U is the variance of an atom's position along one direction, for the atoms that kept to one site, with their mean position over each picosecond within 1 Å of it, and B = 8π²U is the thermal factor that diffraction would measure. Their errors are from the scatter among copies of one site, and from how far the run was off its temperature, and are doubled, since the copies don't move independently. The counts and the furthest move compare an atom's mean position in the last picosecond with that in the first, so they leave out vibration and fast turning. D is a sixth of the slope of the mean squared displacement, between a tenth and four tenths of the run. It is resolved if it's over three times its error, from resampling the atoms, and ten atoms went beyond 2 Å, or if it's over twice its error and five went beyond 6 Å. The element then diffuses if two went beyond 6 Å, and otherwise D is an upper limit. Short of that, it changes place if any atom went beyond 2 Å, and strays if over a quarter of its atoms didn't keep to one site. Otherwise it vibrates, off its site if half its atoms ended over 0.5 Å from any.

| T (K) | Element | Atoms | Kept one site | Median from a site (Å) | U (Å²) | B (Å²) | Over 2 Å | Over 6 Å | Furthest (Å) | D (cm²/s) | Verdict |
| --- | --- | --- | --- | --- | --- | --- | --- | --- | --- | --- | --- |
| 300 | O | 288 | 288 | 0.04 | 0.0097 ± 0.0001 | 0.77 ± 0.01 | 0 | 0 | 0.2 | not resolved | vibrates |
| 300 | Mo | 48 | 48 | 0.03 | 0.0049 ± 0.0001 | 0.38 ± 0.01 | 0 | 0 | 0.1 | not resolved | vibrates |
| 300 | La | 48 | 48 | 0.03 | 0.0062 ± 0.0001 | 0.49 ± 0.01 | 0 | 0 | 0.1 | not resolved | vibrates |
| 300 | Pr | 36 | 36 | 0.03 | 0.0058 ± 0.0001 | 0.46 ± 0.01 | 0 | 0 | 0.1 | not resolved | vibrates |
| 625 | O | 288 | 288 | 0.06 | 0.0221 ± 0.0001 | 1.74 ± 0.01 | 0 | 0 | 0.3 | not resolved | vibrates |
| 625 | Mo | 48 | 48 | 0.04 | 0.0109 ± 0.0002 | 0.86 ± 0.01 | 0 | 0 | 0.1 | not resolved | vibrates |
| 625 | La | 48 | 48 | 0.04 | 0.0136 ± 0.0002 | 1.07 ± 0.02 | 0 | 0 | 0.1 | not resolved | vibrates |
| 625 | Pr | 36 | 36 | 0.05 | 0.0134 ± 0.0002 | 1.06 ± 0.02 | 0 | 0 | 0.1 | not resolved | vibrates |
| 950 | O | 288 | 284 | 0.11 | 0.0363 ± 0.0003 | 2.86 ± 0.03 | 0 | 0 | 1.7 | not resolved | vibrates |
| 950 | Mo | 48 | 48 | 0.06 | 0.0172 ± 0.0003 | 1.36 ± 0.02 | 0 | 0 | 0.2 | not resolved | vibrates |
| 950 | La | 48 | 48 | 0.07 | 0.0220 ± 0.0004 | 1.74 ± 0.03 | 0 | 0 | 0.2 | not resolved | vibrates |
| 950 | Pr | 36 | 36 | 0.07 | 0.0211 ± 0.0004 | 1.66 ± 0.03 | 0 | 0 | 0.2 | not resolved | vibrates |
| 1300 | O | 288 | 181 | 0.26 | 0.0674 ± 0.0020 | 5.32 ± 0.15 | 25 | 0 | 4.1 | at most 5.15e-7 ± 7.87e-8 | changes place |
| 1300 | Mo | 48 | 48 | 0.17 | 0.0372 ± 0.0022 | 2.94 ± 0.18 | 0 | 0 | 0.7 | not resolved | vibrates |
| 1300 | La | 48 | 48 | 0.18 | 0.0429 ± 0.0023 | 3.39 ± 0.18 | 0 | 0 | 0.7 | not resolved | vibrates |
| 1300 | Pr | 36 | 36 | 0.20 | 0.0370 ± 0.0012 | 2.92 ± 0.09 | 0 | 0 | 0.4 | not resolved | vibrates |
| 1625 | O | 288 | 100 | 0.45 | 0.0850 ± 0.0034 | 6.71 ± 0.27 | 70 | 1 | 7.7 | at most 1.09e-6 ± 1.75e-7 | changes place |
| 1625 | Mo | 48 | 46 | 0.21 | 0.0497 ± 0.0029 | 3.92 ± 0.23 | 0 | 0 | 0.8 | not resolved | vibrates |
| 1625 | La | 48 | 48 | 0.21 | 0.0561 ± 0.0028 | 4.43 ± 0.22 | 0 | 0 | 0.8 | not resolved | vibrates |
| 1625 | Pr | 36 | 36 | 0.19 | 0.0482 ± 0.0017 | 3.80 ± 0.14 | 0 | 0 | 0.7 | not resolved | vibrates |

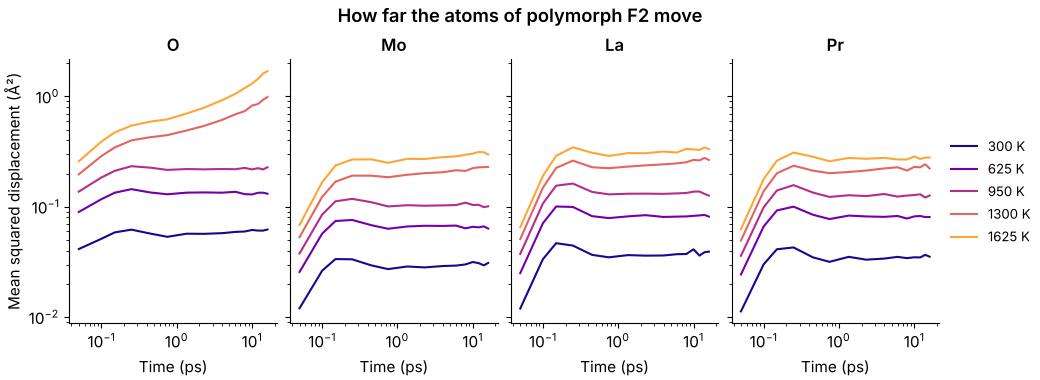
Each element's mean squared displacement against time in polymorph F2, with no defects put in. A level line is bounded motion, such as vibration or a group's turning, and one that keeps rising is hopping, diffusion or the sliding of layers or chains.

### Radial distributions

g(r) is the density of one element's atoms at a distance r from another's, over their mean density. It was gathered in the mean cell in steps of 0.05 Å, and is printed in steps of 0.1 Å from the first that isn't empty.

At 300 K:

| r (Å) | O–O | O–Mo | O–La | O–Pr | Mo–Mo | Mo–La | Mo–Pr | La–La | La–Pr | Pr–Pr |
| --- | --- | --- | --- | --- | --- | --- | --- | --- | --- | --- |
| 1.45 | 0.37 | 0 | 0 | 0 | 0 | 0 | 0 | 0 | 0 | 0 |
| 1.55 | 0.21 | 0 | 0 | 0 | 0 | 0 | 0 | 0 | 0 | 0 |
| 1.65 | 0 | 0.03 | 0 | 0 | 0 | 0 | 0 | 0 | 0 | 0 |
| 1.75 | 0 | 6.69 | 0 | 0 | 0 | 0 | 0 | 0 | 0 | 0 |
| 1.85 | 0 | 9.94 | 0 | 0 | 0 | 0 | 0 | 0 | 0 | 0 |
| 1.95 | 0 | 2.62 | 0 | 0.01 | 0 | 0 | 0 | 0 | 0 | 0 |
| 2.05 | 0 | 1.67 | 0 | 0.34 | 0 | 0 | 0 | 0 | 0 | 0 |
| 2.15 | 0 | 1.42 | 0.01 | 1.76 | 0 | 0 | 0 | 0 | 0 | 0 |
| 2.25 | 0 | 1.01 | 0.40 | 3.64 | 0 | 0 | 0 | 0 | 0 | 0 |
| 2.35 | 0.11 | 0.64 | 2.95 | 5.32 | 0 | 0 | 0 | 0 | 0 | 0 |
| 2.45 | 0.88 | 0.36 | 5.65 | 3.91 | 0 | 0 | 0 | 0 | 0 | 0 |
| 2.55 | 1.96 | 0.13 | 5.48 | 2.34 | 0 | 0 | 0 | 0 | 0 | 0 |
| 2.65 | 2.42 | 0.06 | 3.49 | 1.25 | 0 | 0 | 0 | 0 | 0 | 0 |
| 2.75 | 2.69 | 0.08 | 1.68 | 0.67 | 0 | 0 | 0 | 0 | 0 | 0 |
| 2.85 | 2.45 | 0.14 | 0.71 | 0.41 | 0 | 0 | 0 | 0 | 0 | 0 |
| 2.95 | 1.93 | 0.30 | 0.39 | 0.44 | 0 | 0 | 0 | 0 | 0 | 0 |
| 3.05 | 1.42 | 0.36 | 0.35 | 0.48 | 0 | 0 | 0 | 0 | 0 | 0 |
| 3.15 | 1.07 | 0.40 | 0.36 | 0.66 | 0 | 0 | 0 | 0 | 0 | 0 |
| 3.25 | 0.86 | 0.41 | 0.33 | 0.63 | 0 | 0 | 0 | 0 | 0 | 0 |
| 3.35 | 0.71 | 0.40 | 0.27 | 0.55 | 0.09 | 0.06 | 0.03 | 0 | 0 | 0 |
| 3.45 | 0.63 | 0.49 | 0.24 | 0.38 | 0.37 | 0.88 | 0.48 | 0 | 0 | 0.92 |
| 3.55 | 0.72 | 0.61 | 0.32 | 0.32 | 1.02 | 3.59 | 2.61 | 0 | 0.15 | 3.32 |
| 3.65 | 0.67 | 0.70 | 0.41 | 0.32 | 1.94 | 5.50 | 3.36 | 0.02 | 1.22 | 4.20 |
| 3.75 | 0.71 | 0.72 | 0.38 | 0.36 | 4.13 | 5.15 | 3.37 | 0.75 | 2.88 | 9.24 |
| 3.85 | 0.82 | 0.76 | 0.33 | 0.39 | 2.25 | 5.40 | 4.91 | 3.21 | 3.96 | 8.75 |
| 3.95 | 0.88 | 0.85 | 0.39 | 0.41 | 0.27 | 4.57 | 3.93 | 5.17 | 5.44 | 2.55 |
| 4.05 | 0.87 | 0.86 | 0.59 | 0.52 | 0.07 | 3.99 | 3.38 | 4.04 | 6.36 | 0.32 |
| 4.15 | 0.92 | 1.01 | 0.88 | 0.85 | 0.37 | 3.13 | 2.05 | 2.68 | 4.09 | 0.02 |
| 4.25 | 0.95 | 1.34 | 1.14 | 1.45 | 1.06 | 1.62 | 0.83 | 1.25 | 1.27 | 0 |
| 4.35 | 0.92 | 1.90 | 1.41 | 1.89 | 1.75 | 0.90 | 0.36 | 0.27 | 0.18 | 0 |
| 4.45 | 0.89 | 2.16 | 1.72 | 2.00 | 1.39 | 0.49 | 0.38 | 0.03 | 0.02 | 0 |
| 4.55 | 0.89 | 1.89 | 1.82 | 1.98 | 0.97 | 0.27 | 0.44 | 0 | 0 | 0 |
| 4.65 | 0.98 | 1.60 | 1.58 | 1.69 | 0.85 | 0.07 | 0.35 | 0 | 0 | 0 |
| 4.75 | 1.06 | 1.41 | 1.30 | 1.24 | 0.51 | 0.01 | 0.08 | 0 | 0 | 0 |
| 4.85 | 1.07 | 1.17 | 1.37 | 1.07 | 0.11 | 0 | 0.01 | 0.01 | 0 | 0 |
| 4.95 | 1.03 | 0.88 | 1.39 | 0.98 | 0.01 | 0 | 0 | 0.13 | 0 | 0 |
| 5.05 | 0.98 | 0.75 | 1.15 | 0.85 | 0.03 | 0 | 0.05 | 0.39 | 0.05 | 0.08 |
| 5.15 | 1.03 | 0.62 | 1.02 | 0.78 | 0.29 | 0 | 0.33 | 1.01 | 0.26 | 0.50 |
| 5.25 | 1.21 | 0.50 | 0.90 | 0.78 | 1.61 | 0.05 | 0.52 | 1.94 | 0.56 | 1.90 |
| 5.35 | 1.32 | 0.45 | 0.81 | 0.76 | 3.60 | 0.19 | 0.75 | 2.51 | 0.75 | 3.12 |
| 5.45 | 1.21 | 0.66 | 0.83 | 0.77 | 2.71 | 0.33 | 1.25 | 1.66 | 0.59 | 2.26 |
| 5.55 | 1.00 | 0.91 | 0.89 | 0.87 | 1.19 | 0.18 | 1.28 | 1.17 | 0.53 | 0.69 |
| 5.65 | 0.94 | 0.98 | 0.90 | 0.96 | 0.62 | 0.03 | 0.83 | 1.21 | 0.68 | 0.10 |
| 5.75 | 0.92 | 1.05 | 0.86 | 0.89 | 0.58 | 0 | 0.39 | 0.70 | 0.71 | 0 |
| 5.85 | 0.87 | 1.14 | 0.78 | 0.82 | 0.32 | 0.01 | 0.35 | 0.34 | 0.54 | 0 |
| 5.95 | 0.83 | 1.28 | 0.83 | 0.81 | 0.07 | 0.04 | 0.26 | 0.05 | 0.55 | 0 |

At 625 K:

| r (Å) | O–O | O–Mo | O–La | O–Pr | Mo–Mo | Mo–La | Mo–Pr | La–La | La–Pr | Pr–Pr |
| --- | --- | --- | --- | --- | --- | --- | --- | --- | --- | --- |
| 1.35 | 0.03 | 0 | 0 | 0 | 0 | 0 | 0 | 0 | 0 | 0 |
| 1.45 | 0.33 | 0 | 0 | 0 | 0 | 0 | 0 | 0 | 0 | 0 |
| 1.55 | 0.22 | 0 | 0 | 0 | 0 | 0 | 0 | 0 | 0 | 0 |
| 1.65 | 0.02 | 0.27 | 0 | 0 | 0 | 0 | 0 | 0 | 0 | 0 |
| 1.75 | 0 | 6.76 | 0 | 0 | 0 | 0 | 0 | 0 | 0 | 0 |
| 1.85 | 0 | 8.84 | 0 | 0 | 0 | 0 | 0 | 0 | 0 | 0 |
| 1.95 | 0 | 3.38 | 0 | 0.09 | 0 | 0 | 0 | 0 | 0 | 0 |
| 2.05 | 0 | 1.89 | 0 | 0.58 | 0 | 0 | 0 | 0 | 0 | 0 |
| 2.15 | 0 | 1.28 | 0.10 | 1.83 | 0 | 0 | 0 | 0 | 0 | 0 |
| 2.25 | 0.02 | 0.94 | 0.90 | 3.63 | 0 | 0 | 0 | 0 | 0 | 0 |
| 2.35 | 0.25 | 0.62 | 3.12 | 4.45 | 0 | 0 | 0 | 0 | 0 | 0 |
| 2.45 | 0.93 | 0.34 | 4.92 | 3.63 | 0 | 0 | 0 | 0 | 0 | 0 |
| 2.55 | 1.79 | 0.23 | 4.73 | 2.38 | 0 | 0 | 0 | 0 | 0 | 0 |
| 2.65 | 2.40 | 0.13 | 3.14 | 1.56 | 0 | 0 | 0 | 0 | 0 | 0 |
| 2.75 | 2.61 | 0.13 | 1.88 | 0.88 | 0 | 0 | 0 | 0 | 0 | 0 |
| 2.85 | 2.36 | 0.15 | 1.08 | 0.66 | 0 | 0 | 0 | 0 | 0 | 0 |
| 2.95 | 1.92 | 0.23 | 0.71 | 0.56 | 0 | 0 | 0 | 0 | 0 | 0 |
| 3.05 | 1.46 | 0.33 | 0.52 | 0.54 | 0 | 0 | 0 | 0 | 0 | 0 |
| 3.15 | 1.11 | 0.39 | 0.42 | 0.59 | 0 | 0 | 0 | 0 | 0 | 0 |
| 3.25 | 0.90 | 0.43 | 0.33 | 0.52 | 0.06 | 0.03 | 0 | 0 | 0 | 0 |
| 3.35 | 0.72 | 0.43 | 0.30 | 0.51 | 0.22 | 0.29 | 0.10 | 0 | 0 | 0.15 |
| 3.45 | 0.65 | 0.46 | 0.30 | 0.42 | 0.63 | 1.49 | 0.72 | 0 | 0.04 | 1.32 |
| 3.55 | 0.69 | 0.59 | 0.30 | 0.37 | 0.88 | 3.39 | 2.10 | 0.02 | 0.38 | 2.93 |
| 3.65 | 0.73 | 0.66 | 0.33 | 0.34 | 1.88 | 4.74 | 3.06 | 0.35 | 1.54 | 4.69 |
| 3.75 | 0.76 | 0.75 | 0.35 | 0.35 | 3.18 | 5.10 | 3.69 | 1.19 | 2.96 | 7.14 |
| 3.85 | 0.83 | 0.82 | 0.38 | 0.40 | 2.27 | 4.81 | 4.25 | 2.80 | 3.83 | 7.09 |
| 3.95 | 0.85 | 0.87 | 0.49 | 0.47 | 0.90 | 4.78 | 3.82 | 3.85 | 5.00 | 3.97 |
| 4.05 | 0.84 | 0.92 | 0.66 | 0.66 | 0.29 | 3.92 | 3.35 | 3.60 | 5.15 | 1.56 |
| 4.15 | 0.86 | 1.09 | 0.86 | 0.97 | 0.54 | 3.02 | 2.28 | 2.60 | 3.70 | 0.44 |
| 4.25 | 0.88 | 1.38 | 1.12 | 1.36 | 0.89 | 1.84 | 1.34 | 1.73 | 2.05 | 0.06 |
| 4.35 | 0.92 | 1.65 | 1.32 | 1.64 | 1.32 | 1.08 | 0.70 | 0.78 | 0.78 | 0.01 |
| 4.45 | 0.94 | 1.93 | 1.50 | 1.75 | 1.32 | 0.65 | 0.49 | 0.35 | 0.25 | 0 |
| 4.55 | 0.95 | 1.87 | 1.55 | 1.79 | 1.08 | 0.36 | 0.34 | 0.12 | 0.05 | 0 |
| 4.65 | 0.99 | 1.67 | 1.53 | 1.63 | 0.83 | 0.19 | 0.22 | 0.03 | 0.01 | 0 |
| 4.75 | 1.04 | 1.41 | 1.45 | 1.38 | 0.59 | 0.09 | 0.12 | 0.07 | 0 | 0 |
| 4.85 | 1.05 | 1.21 | 1.44 | 1.17 | 0.25 | 0.02 | 0.04 | 0.18 | 0.01 | 0.01 |
| 4.95 | 1.04 | 0.94 | 1.42 | 1.06 | 0.14 | 0 | 0.04 | 0.32 | 0.04 | 0.12 |
| 5.05 | 1.05 | 0.78 | 1.23 | 0.94 | 0.19 | 0.01 | 0.11 | 0.62 | 0.12 | 0.34 |
| 5.15 | 1.07 | 0.63 | 1.06 | 0.84 | 0.61 | 0.03 | 0.27 | 1.04 | 0.31 | 0.71 |
| 5.25 | 1.14 | 0.54 | 0.92 | 0.83 | 1.56 | 0.09 | 0.50 | 1.44 | 0.46 | 1.54 |
| 5.35 | 1.18 | 0.55 | 0.85 | 0.78 | 2.49 | 0.20 | 0.75 | 1.69 | 0.58 | 2.16 |
| 5.45 | 1.17 | 0.68 | 0.87 | 0.78 | 2.46 | 0.20 | 1.00 | 1.66 | 0.60 | 1.92 |
| 5.55 | 1.08 | 0.85 | 0.82 | 0.84 | 1.63 | 0.17 | 1.09 | 1.44 | 0.52 | 1.16 |
| 5.65 | 0.99 | 0.95 | 0.86 | 0.85 | 0.93 | 0.09 | 0.91 | 1.19 | 0.58 | 0.50 |
| 5.75 | 0.93 | 1.05 | 0.87 | 0.88 | 0.54 | 0.02 | 0.68 | 0.83 | 0.59 | 0.19 |
| 5.85 | 0.88 | 1.14 | 0.86 | 0.83 | 0.41 | 0.03 | 0.41 | 0.43 | 0.55 | 0.03 |
| 5.95 | 0.88 | 1.28 | 0.88 | 0.87 | 0.17 | 0.12 | 0.24 | 0.21 | 0.57 | 0 |

At 950 K:

| r (Å) | O–O | O–Mo | O–La | O–Pr | Mo–Mo | Mo–La | Mo–Pr | La–La | La–Pr | Pr–Pr |
| --- | --- | --- | --- | --- | --- | --- | --- | --- | --- | --- |
| 1.35 | 0.05 | 0 | 0 | 0 | 0 | 0 | 0 | 0 | 0 | 0 |
| 1.45 | 0.30 | 0 | 0 | 0 | 0 | 0 | 0 | 0 | 0 | 0 |
| 1.55 | 0.21 | 0 | 0 | 0 | 0 | 0 | 0 | 0 | 0 | 0 |
| 1.65 | 0.03 | 0.60 | 0 | 0 | 0 | 0 | 0 | 0 | 0 | 0 |
| 1.75 | 0 | 6.78 | 0 | 0 | 0 | 0 | 0 | 0 | 0 | 0 |
| 1.85 | 0 | 8.28 | 0 | 0.02 | 0 | 0 | 0 | 0 | 0 | 0 |
| 1.95 | 0 | 3.63 | 0 | 0.17 | 0 | 0 | 0 | 0 | 0 | 0 |
| 2.05 | 0 | 1.88 | 0.02 | 0.68 | 0 | 0 | 0 | 0 | 0 | 0 |
| 2.15 | 0.01 | 1.28 | 0.24 | 1.90 | 0 | 0 | 0 | 0 | 0 | 0 |
| 2.25 | 0.06 | 0.97 | 1.25 | 3.37 | 0 | 0 | 0 | 0 | 0 | 0 |
| 2.35 | 0.30 | 0.61 | 3.08 | 4.17 | 0 | 0 | 0 | 0 | 0 | 0 |
| 2.45 | 0.95 | 0.36 | 4.32 | 3.38 | 0 | 0 | 0 | 0 | 0 | 0 |
| 2.55 | 1.74 | 0.24 | 4.18 | 2.53 | 0 | 0 | 0 | 0 | 0 | 0 |
| 2.65 | 2.33 | 0.19 | 3.13 | 1.62 | 0 | 0 | 0 | 0 | 0 | 0 |
| 2.75 | 2.50 | 0.15 | 2.05 | 1.08 | 0 | 0 | 0 | 0 | 0 | 0 |
| 2.85 | 2.29 | 0.17 | 1.30 | 0.79 | 0 | 0 | 0 | 0 | 0 | 0 |
| 2.95 | 1.89 | 0.24 | 0.83 | 0.67 | 0 | 0 | 0 | 0 | 0 | 0 |
| 3.05 | 1.48 | 0.27 | 0.63 | 0.50 | 0 | 0 | 0 | 0 | 0 | 0 |
| 3.15 | 1.16 | 0.34 | 0.45 | 0.49 | 0.02 | 0.02 | 0.01 | 0 | 0 | 0 |
| 3.25 | 0.91 | 0.40 | 0.39 | 0.50 | 0.12 | 0.10 | 0.05 | 0 | 0 | 0.04 |
| 3.35 | 0.79 | 0.44 | 0.34 | 0.48 | 0.27 | 0.56 | 0.19 | 0 | 0.01 | 0.20 |
| 3.45 | 0.71 | 0.52 | 0.32 | 0.42 | 0.55 | 1.78 | 0.79 | 0.02 | 0.11 | 1.28 |
| 3.55 | 0.70 | 0.60 | 0.31 | 0.40 | 0.98 | 3.18 | 1.68 | 0.10 | 0.64 | 3.19 |
| 3.65 | 0.74 | 0.69 | 0.35 | 0.37 | 1.86 | 4.47 | 3.01 | 0.47 | 1.64 | 4.85 |
| 3.75 | 0.77 | 0.76 | 0.36 | 0.40 | 2.60 | 4.64 | 3.44 | 1.37 | 2.75 | 6.02 |
| 3.85 | 0.81 | 0.82 | 0.42 | 0.47 | 2.31 | 4.77 | 3.86 | 2.43 | 3.72 | 6.12 |
| 3.95 | 0.81 | 0.88 | 0.54 | 0.56 | 1.25 | 4.40 | 3.65 | 3.37 | 4.50 | 4.46 |
| 4.05 | 0.82 | 0.95 | 0.70 | 0.70 | 0.54 | 3.97 | 3.40 | 3.10 | 4.31 | 2.35 |
| 4.15 | 0.85 | 1.15 | 0.88 | 0.95 | 0.47 | 3.12 | 2.53 | 2.42 | 3.52 | 0.71 |
| 4.25 | 0.87 | 1.34 | 1.07 | 1.28 | 0.84 | 2.02 | 1.75 | 1.97 | 2.49 | 0.24 |
| 4.35 | 0.91 | 1.59 | 1.21 | 1.48 | 1.10 | 1.33 | 0.97 | 1.08 | 1.28 | 0.06 |
| 4.45 | 0.94 | 1.73 | 1.38 | 1.62 | 1.19 | 0.74 | 0.50 | 0.62 | 0.57 | 0.01 |
| 4.55 | 0.97 | 1.80 | 1.44 | 1.63 | 1.11 | 0.42 | 0.37 | 0.34 | 0.23 | 0 |
| 4.65 | 1.01 | 1.65 | 1.42 | 1.59 | 0.88 | 0.26 | 0.26 | 0.18 | 0.04 | 0 |
| 4.75 | 1.04 | 1.43 | 1.43 | 1.43 | 0.57 | 0.15 | 0.12 | 0.16 | 0.02 | 0.02 |
| 4.85 | 1.04 | 1.22 | 1.45 | 1.27 | 0.41 | 0.08 | 0.07 | 0.27 | 0.03 | 0.05 |
| 4.95 | 1.07 | 1.02 | 1.43 | 1.09 | 0.29 | 0.03 | 0.07 | 0.44 | 0.06 | 0.10 |
| 5.05 | 1.07 | 0.83 | 1.31 | 0.98 | 0.34 | 0.02 | 0.16 | 0.60 | 0.16 | 0.45 |
| 5.15 | 1.10 | 0.70 | 1.15 | 0.89 | 0.72 | 0.04 | 0.25 | 0.96 | 0.28 | 0.73 |
| 5.25 | 1.11 | 0.62 | 0.97 | 0.85 | 1.45 | 0.09 | 0.47 | 1.32 | 0.40 | 1.56 |
| 5.35 | 1.14 | 0.60 | 0.92 | 0.81 | 2.06 | 0.17 | 0.65 | 1.49 | 0.55 | 1.66 |
| 5.45 | 1.14 | 0.68 | 0.82 | 0.78 | 2.27 | 0.19 | 0.86 | 1.52 | 0.52 | 1.68 |
| 5.55 | 1.08 | 0.81 | 0.81 | 0.87 | 1.69 | 0.16 | 1.03 | 1.31 | 0.57 | 1.21 |
| 5.65 | 1.01 | 0.92 | 0.86 | 0.81 | 1.14 | 0.09 | 0.87 | 1.08 | 0.58 | 0.82 |
| 5.75 | 0.94 | 0.99 | 0.86 | 0.89 | 0.61 | 0.06 | 0.74 | 0.81 | 0.47 | 0.30 |
| 5.85 | 0.90 | 1.11 | 0.87 | 0.84 | 0.44 | 0.06 | 0.51 | 0.61 | 0.50 | 0.10 |
| 5.95 | 0.90 | 1.23 | 0.88 | 0.89 | 0.28 | 0.12 | 0.31 | 0.35 | 0.52 | 0.05 |

At 1300 K:

| r (Å) | O–O | O–Mo | O–La | O–Pr | Mo–Mo | Mo–La | Mo–Pr | La–La | La–Pr | Pr–Pr |
| --- | --- | --- | --- | --- | --- | --- | --- | --- | --- | --- |
| 1.25 | 0.01 | 0 | 0 | 0 | 0 | 0 | 0 | 0 | 0 | 0 |
| 1.35 | 0.10 | 0 | 0 | 0 | 0 | 0 | 0 | 0 | 0 | 0 |
| 1.45 | 0.26 | 0 | 0 | 0 | 0 | 0 | 0 | 0 | 0 | 0 |
| 1.55 | 0.19 | 0.01 | 0 | 0 | 0 | 0 | 0 | 0 | 0 | 0 |
| 1.65 | 0.05 | 0.98 | 0 | 0 | 0 | 0 | 0 | 0 | 0 | 0 |
| 1.75 | 0.01 | 7.17 | 0 | 0.01 | 0 | 0 | 0 | 0 | 0 | 0 |
| 1.85 | 0 | 7.65 | 0 | 0.06 | 0 | 0 | 0 | 0 | 0 | 0 |
| 1.95 | 0 | 3.72 | 0.01 | 0.27 | 0 | 0 | 0 | 0 | 0 | 0 |
| 2.05 | 0.01 | 1.87 | 0.07 | 0.78 | 0 | 0 | 0 | 0 | 0 | 0 |
| 2.15 | 0.01 | 1.17 | 0.45 | 1.97 | 0 | 0 | 0 | 0 | 0 | 0 |
| 2.25 | 0.11 | 0.79 | 1.60 | 3.11 | 0 | 0 | 0 | 0 | 0 | 0 |
| 2.35 | 0.39 | 0.60 | 2.95 | 3.54 | 0 | 0 | 0 | 0 | 0 | 0 |
| 2.45 | 0.94 | 0.41 | 3.76 | 3.35 | 0 | 0 | 0 | 0 | 0 | 0 |
| 2.55 | 1.63 | 0.32 | 3.71 | 2.51 | 0 | 0 | 0 | 0 | 0 | 0 |
| 2.65 | 2.13 | 0.21 | 2.83 | 1.80 | 0 | 0 | 0 | 0 | 0 | 0 |
| 2.75 | 2.35 | 0.21 | 2.14 | 1.20 | 0 | 0 | 0 | 0 | 0 | 0 |
| 2.85 | 2.20 | 0.19 | 1.53 | 0.96 | 0 | 0 | 0 | 0 | 0 | 0 |
| 2.95 | 1.86 | 0.22 | 1.05 | 0.72 | 0 | 0 | 0 | 0 | 0 | 0 |
| 3.05 | 1.54 | 0.28 | 0.74 | 0.61 | 0 | 0 | 0 | 0 | 0 | 0 |
| 3.15 | 1.23 | 0.33 | 0.58 | 0.54 | 0.08 | 0.12 | 0.03 | 0 | 0 | 0 |
| 3.25 | 1.00 | 0.40 | 0.48 | 0.47 | 0.14 | 0.41 | 0.10 | 0 | 0.01 | 0.07 |
| 3.35 | 0.85 | 0.44 | 0.42 | 0.45 | 0.31 | 1.15 | 0.41 | 0.02 | 0.06 | 0.35 |
| 3.45 | 0.80 | 0.50 | 0.37 | 0.43 | 0.51 | 2.11 | 0.97 | 0.03 | 0.21 | 1.58 |
| 3.55 | 0.79 | 0.62 | 0.39 | 0.42 | 0.74 | 3.20 | 1.69 | 0.20 | 0.79 | 2.68 |
| 3.65 | 0.77 | 0.70 | 0.37 | 0.46 | 1.33 | 3.81 | 2.31 | 0.65 | 1.71 | 4.42 |
| 3.75 | 0.79 | 0.77 | 0.41 | 0.48 | 1.76 | 3.85 | 3.16 | 1.21 | 2.75 | 5.64 |
| 3.85 | 0.82 | 0.88 | 0.47 | 0.53 | 2.05 | 3.96 | 3.36 | 2.02 | 3.44 | 5.49 |
| 3.95 | 0.80 | 0.96 | 0.56 | 0.61 | 1.49 | 3.95 | 3.56 | 2.65 | 4.03 | 3.97 |
| 4.05 | 0.82 | 1.09 | 0.65 | 0.80 | 1.17 | 3.65 | 3.22 | 2.55 | 3.66 | 2.94 |
| 4.15 | 0.80 | 1.15 | 0.81 | 0.89 | 1.00 | 2.95 | 2.72 | 2.40 | 3.25 | 1.50 |
| 4.25 | 0.82 | 1.35 | 0.94 | 1.10 | 0.84 | 2.43 | 1.93 | 1.89 | 2.47 | 0.72 |
| 4.35 | 0.86 | 1.49 | 1.13 | 1.27 | 1.01 | 1.67 | 1.31 | 1.51 | 1.70 | 0.32 |
| 4.45 | 0.91 | 1.56 | 1.24 | 1.47 | 1.13 | 1.09 | 0.71 | 1.02 | 1.00 | 0.10 |
| 4.55 | 0.95 | 1.58 | 1.33 | 1.50 | 1.06 | 0.70 | 0.50 | 0.77 | 0.57 | 0.07 |
| 4.65 | 0.98 | 1.49 | 1.38 | 1.55 | 0.95 | 0.48 | 0.32 | 0.55 | 0.26 | 0.04 |
| 4.75 | 1.01 | 1.35 | 1.43 | 1.44 | 0.75 | 0.33 | 0.21 | 0.46 | 0.18 | 0.04 |
| 4.85 | 1.04 | 1.22 | 1.45 | 1.29 | 0.58 | 0.24 | 0.21 | 0.57 | 0.13 | 0.18 |
| 4.95 | 1.06 | 1.02 | 1.44 | 1.20 | 0.56 | 0.17 | 0.15 | 0.60 | 0.13 | 0.20 |
| 5.05 | 1.11 | 0.92 | 1.34 | 1.07 | 0.57 | 0.10 | 0.23 | 0.67 | 0.17 | 0.45 |
| 5.15 | 1.13 | 0.82 | 1.20 | 0.93 | 0.84 | 0.10 | 0.32 | 0.86 | 0.29 | 0.80 |
| 5.25 | 1.12 | 0.73 | 1.07 | 0.89 | 1.28 | 0.09 | 0.48 | 0.86 | 0.36 | 1.12 |
| 5.35 | 1.15 | 0.73 | 0.95 | 0.82 | 1.58 | 0.17 | 0.56 | 1.12 | 0.39 | 1.24 |
| 5.45 | 1.12 | 0.74 | 0.89 | 0.82 | 1.60 | 0.15 | 0.68 | 1.08 | 0.48 | 1.29 |
| 5.55 | 1.09 | 0.82 | 0.84 | 0.80 | 1.53 | 0.13 | 0.82 | 1.13 | 0.50 | 1.19 |
| 5.65 | 1.04 | 0.90 | 0.85 | 0.85 | 1.30 | 0.12 | 0.85 | 1.18 | 0.50 | 0.91 |
| 5.75 | 1.00 | 0.98 | 0.85 | 0.89 | 0.85 | 0.10 | 0.73 | 0.87 | 0.53 | 0.72 |
| 5.85 | 0.96 | 1.08 | 0.86 | 0.89 | 0.54 | 0.09 | 0.56 | 0.72 | 0.46 | 0.35 |
| 5.95 | 0.93 | 1.17 | 0.91 | 0.91 | 0.45 | 0.15 | 0.47 | 0.59 | 0.53 | 0.22 |

At 1625 K:

| r (Å) | O–O | O–Mo | O–La | O–Pr | Mo–Mo | Mo–La | Mo–Pr | La–La | La–Pr | Pr–Pr |
| --- | --- | --- | --- | --- | --- | --- | --- | --- | --- | --- |
| 1.25 | 0.02 | 0 | 0 | 0 | 0 | 0 | 0 | 0 | 0 | 0 |
| 1.35 | 0.13 | 0 | 0 | 0 | 0 | 0 | 0 | 0 | 0 | 0 |
| 1.45 | 0.30 | 0 | 0 | 0 | 0 | 0 | 0 | 0 | 0 | 0 |
| 1.55 | 0.22 | 0.01 | 0 | 0 | 0 | 0 | 0 | 0 | 0 | 0 |
| 1.65 | 0.08 | 1.63 | 0 | 0 | 0 | 0 | 0 | 0 | 0 | 0 |
| 1.75 | 0.01 | 7.44 | 0 | 0 | 0 | 0 | 0 | 0 | 0 | 0 |
| 1.85 | 0 | 7.44 | 0 | 0.05 | 0 | 0 | 0 | 0 | 0 | 0 |
| 1.95 | 0 | 3.55 | 0.02 | 0.22 | 0 | 0 | 0 | 0 | 0 | 0 |
| 2.05 | 0 | 1.54 | 0.18 | 0.80 | 0 | 0 | 0 | 0 | 0 | 0 |
| 2.15 | 0.04 | 0.95 | 0.79 | 1.88 | 0 | 0 | 0 | 0 | 0 | 0 |
| 2.25 | 0.13 | 0.63 | 1.91 | 2.99 | 0 | 0 | 0 | 0 | 0 | 0 |
| 2.35 | 0.38 | 0.49 | 2.88 | 3.56 | 0 | 0 | 0 | 0 | 0 | 0 |
| 2.45 | 0.82 | 0.44 | 3.40 | 2.98 | 0 | 0 | 0 | 0 | 0 | 0 |
| 2.55 | 1.37 | 0.33 | 3.31 | 2.41 | 0 | 0 | 0 | 0 | 0 | 0 |
| 2.65 | 1.89 | 0.28 | 2.66 | 1.90 | 0 | 0 | 0 | 0 | 0 | 0 |
| 2.75 | 2.14 | 0.33 | 2.08 | 1.38 | 0 | 0 | 0 | 0 | 0 | 0 |
| 2.85 | 2.14 | 0.32 | 1.49 | 1.00 | 0 | 0 | 0 | 0 | 0 | 0 |
| 2.95 | 1.92 | 0.34 | 1.08 | 0.77 | 0 | 0 | 0 | 0 | 0 | 0 |
| 3.05 | 1.67 | 0.41 | 0.85 | 0.64 | 0 | 0.03 | 0 | 0 | 0 | 0 |
| 3.15 | 1.39 | 0.42 | 0.64 | 0.56 | 0.05 | 0.11 | 0.03 | 0 | 0 | 0.03 |
| 3.25 | 1.19 | 0.49 | 0.47 | 0.49 | 0.09 | 0.43 | 0.17 | 0 | 0.01 | 0.07 |
| 3.35 | 1.03 | 0.54 | 0.46 | 0.45 | 0.17 | 0.97 | 0.40 | 0.01 | 0.08 | 0.22 |
| 3.45 | 0.94 | 0.53 | 0.40 | 0.45 | 0.36 | 1.80 | 1.07 | 0.04 | 0.23 | 0.89 |
| 3.55 | 0.85 | 0.60 | 0.40 | 0.43 | 0.57 | 2.58 | 1.75 | 0.15 | 0.74 | 2.04 |
| 3.65 | 0.83 | 0.62 | 0.43 | 0.43 | 0.94 | 3.19 | 2.33 | 0.48 | 1.58 | 3.87 |
| 3.75 | 0.80 | 0.68 | 0.48 | 0.48 | 1.40 | 3.77 | 2.95 | 1.10 | 2.56 | 4.74 |
| 3.85 | 0.79 | 0.76 | 0.53 | 0.53 | 1.61 | 4.16 | 3.18 | 1.73 | 3.42 | 5.13 |
| 3.95 | 0.78 | 0.93 | 0.61 | 0.59 | 1.49 | 4.20 | 3.19 | 2.28 | 3.78 | 4.29 |
| 4.05 | 0.75 | 1.00 | 0.71 | 0.76 | 1.65 | 3.87 | 2.77 | 2.66 | 3.72 | 3.33 |
| 4.15 | 0.76 | 1.17 | 0.90 | 0.87 | 1.30 | 3.24 | 2.57 | 2.43 | 3.25 | 2.29 |
| 4.25 | 0.74 | 1.28 | 0.98 | 1.03 | 1.23 | 2.46 | 2.16 | 2.18 | 2.55 | 1.50 |
| 4.35 | 0.78 | 1.41 | 1.12 | 1.22 | 1.28 | 1.76 | 1.55 | 1.79 | 1.80 | 0.66 |
| 4.45 | 0.82 | 1.51 | 1.23 | 1.33 | 1.08 | 1.37 | 1.06 | 1.30 | 1.21 | 0.33 |
| 4.55 | 0.88 | 1.52 | 1.31 | 1.45 | 1.01 | 0.93 | 0.74 | 0.73 | 0.74 | 0.19 |
| 4.65 | 0.93 | 1.48 | 1.36 | 1.48 | 0.90 | 0.70 | 0.46 | 0.55 | 0.46 | 0.11 |
| 4.75 | 0.99 | 1.39 | 1.32 | 1.43 | 0.76 | 0.41 | 0.36 | 0.53 | 0.24 | 0.07 |
| 4.85 | 1.04 | 1.28 | 1.31 | 1.36 | 0.74 | 0.30 | 0.22 | 0.39 | 0.20 | 0.09 |
| 4.95 | 1.07 | 1.15 | 1.27 | 1.29 | 0.65 | 0.21 | 0.22 | 0.55 | 0.15 | 0.19 |
| 5.05 | 1.10 | 0.99 | 1.23 | 1.12 | 0.74 | 0.15 | 0.17 | 0.64 | 0.18 | 0.40 |
| 5.15 | 1.13 | 0.86 | 1.19 | 1.04 | 0.84 | 0.16 | 0.27 | 0.65 | 0.25 | 0.58 |
| 5.25 | 1.15 | 0.82 | 1.11 | 0.97 | 1.07 | 0.16 | 0.38 | 0.93 | 0.26 | 0.86 |
| 5.35 | 1.14 | 0.74 | 1.09 | 0.88 | 1.39 | 0.13 | 0.54 | 0.93 | 0.37 | 0.96 |
| 5.45 | 1.14 | 0.78 | 0.97 | 0.87 | 1.42 | 0.15 | 0.69 | 0.95 | 0.37 | 1.31 |
| 5.55 | 1.15 | 0.79 | 0.92 | 0.83 | 1.40 | 0.12 | 0.72 | 1.13 | 0.55 | 1.06 |
| 5.65 | 1.11 | 0.89 | 0.89 | 0.85 | 1.30 | 0.12 | 0.78 | 1.07 | 0.51 | 1.11 |
| 5.75 | 1.09 | 0.94 | 0.86 | 0.84 | 1.04 | 0.11 | 0.67 | 1.07 | 0.54 | 0.92 |
| 5.85 | 1.05 | 1.05 | 0.86 | 0.88 | 0.79 | 0.13 | 0.64 | 0.92 | 0.55 | 0.63 |
| 5.95 | 1.02 | 1.08 | 0.87 | 0.92 | 0.57 | 0.17 | 0.55 | 0.76 | 0.49 | 0.33 |

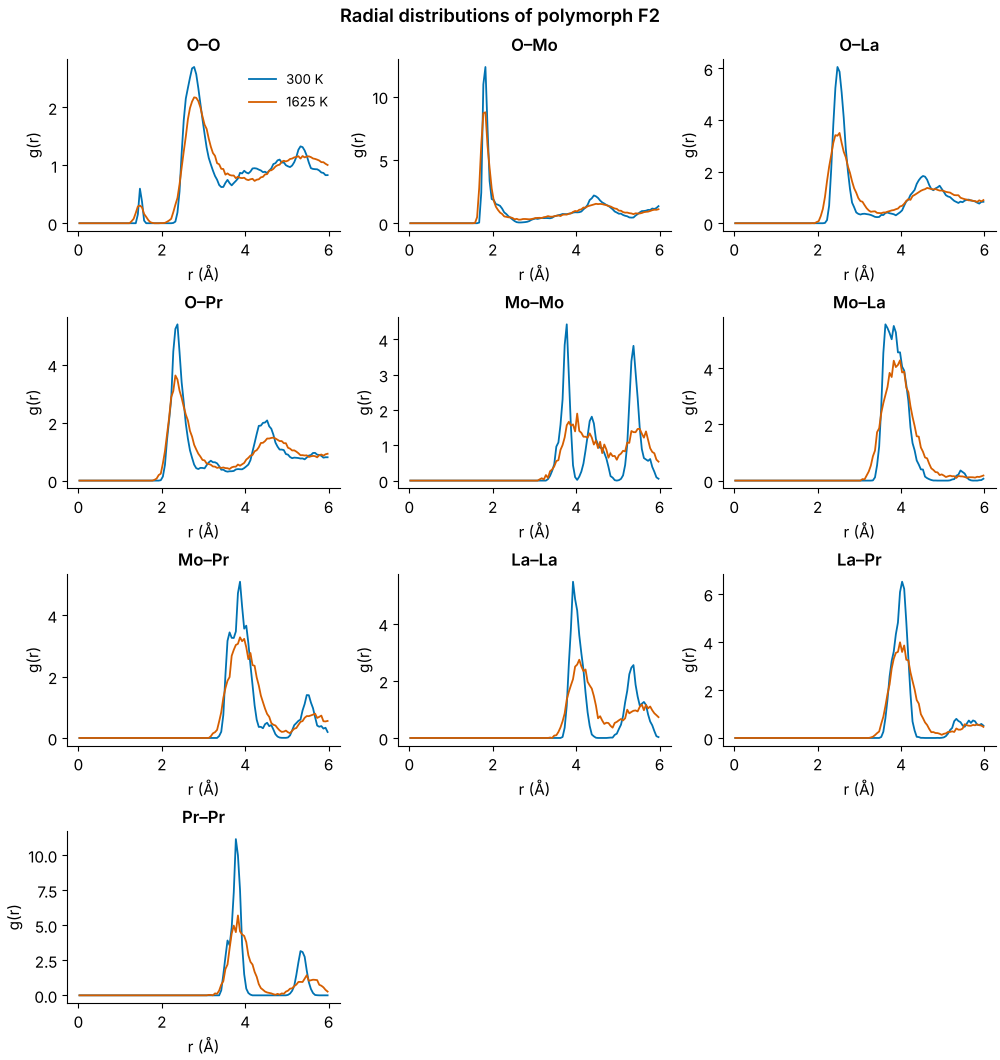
The radial distribution of each pair of elements in polymorph F2, at 300 and 1625 K.

The number of neighbours is the integral of 4πr²ρ g(r) out to the minimum after the first peak, on the finer steps. A peak under 0.8 doesn't count, and a pair is left out unless g(r), smoothed, then falls to under 1 and under 0.6 of the peak within the range gathered.

| T (K) | Pair | Peak (Å) | Height | Minimum (Å) | Of the second round the first | Of the first round the second |
| --- | --- | --- | --- | --- | --- | --- |
| 300 | O–O | 2.78 | 2.7 | 3.45 | 8.92 | 8.92 |
| 625 | O–O | 2.73 | 2.7 | 3.50 | 9.07 | 9.07 |
| 950 | O–O | 2.78 | 2.5 | 3.55 | 9.27 | 9.27 |
| 1300 | O–O | 2.78 | 2.4 | 3.65 | 9.70 | 9.70 |
| 1625 | O–O | 2.78 | 2.2 | 4.25 | 14.01 | 14.01 |
| 300 | O–Mo | 1.83 | 12.3 | 2.70 | 0.97 | 5.80 |
| 625 | O–Mo | 1.83 | 10.7 | 2.75 | 0.97 | 5.82 |
| 950 | O–Mo | 1.83 | 9.4 | 2.80 | 0.97 | 5.84 |
| 1300 | O–Mo | 1.78 | 8.9 | 2.85 | 0.96 | 5.75 |
| 1625 | O–Mo | 1.83 | 8.8 | 2.65 | 0.88 | 5.28 |
| 300 | O–La | 2.48 | 6.1 | 3.45 | 1.60 | 9.59 |
| 625 | O–La | 2.48 | 5.2 | 3.40 | 1.59 | 9.54 |
| 950 | O–La | 2.53 | 4.5 | 3.50 | 1.62 | 9.74 |
| 1300 | O–La | 2.48 | 3.9 | 3.65 | 1.69 | 10.14 |
| 1625 | O–La | 2.53 | 3.5 | 3.55 | 1.58 | 9.49 |
| 300 | O–Pr | 2.38 | 5.4 | 3.65 | 1.22 | 9.75 |
| 625 | O–Pr | 2.38 | 4.5 | 3.70 | 1.24 | 9.89 |
| 950 | O–Pr | 2.38 | 4.2 | 3.65 | 1.21 | 9.65 |
| 1300 | O–Pr | 2.43 | 3.6 | 3.50 | 1.13 | 9.01 |
| 1625 | O–Pr | 2.33 | 3.6 | 3.60 | 1.13 | 9.07 |
| 300 | Mo–Mo | 3.78 | 4.4 | 4.05 | 1.50 | 1.50 |
| 625 | Mo–Mo | 3.78 | 3.2 | 4.10 | 1.53 | 1.53 |
| 950 | Mo–Mo | 3.78 | 2.6 | 4.15 | 1.58 | 1.58 |
| 1300 | Mo–Mo | 3.88 | 2.1 | 5.00 | 3.04 | 3.04 |
| 1625 | Mo–Mo | 4.03 | 1.9 | 5.00 | 3.00 | 3.00 |
| 300 | Mo–La | 3.62 | 5.6 | 5.00 | 5.75 | 5.75 |
| 625 | Mo–La | 3.73 | 5.3 | 5.00 | 5.75 | 5.75 |
| 950 | Mo–La | 3.68 | 4.8 | 5.05 | 5.75 | 5.75 |
| 1300 | Mo–La | 3.78 | 4.1 | 5.85 | 6.01 | 6.01 |
| 1625 | Mo–La | 3.98 | 4.3 | 5.70 | 5.96 | 5.96 |
| 300 | Mo–Pr | 3.88 | 5.1 | 4.95 | 3.25 | 4.33 |
| 625 | Mo–Pr | 3.83 | 4.3 | 4.90 | 3.25 | 4.33 |
| 950 | Mo–Pr | 3.88 | 4.0 | 4.90 | 3.25 | 4.33 |
| 1300 | Mo–Pr | 3.98 | 3.6 | 4.95 | 3.23 | 4.31 |
| 1625 | Mo–Pr | 3.88 | 3.3 | 5.05 | 3.25 | 4.33 |
| 300 | La–La | 3.93 | 5.5 | 4.65 | 3.00 | 3.00 |
| 625 | La–La | 3.98 | 4.1 | 4.70 | 3.00 | 3.00 |
| 950 | La–La | 3.98 | 3.6 | 4.75 | 3.03 | 3.03 |
| 1300 | La–La | 3.98 | 2.8 | 4.75 | 3.06 | 3.06 |
| 1625 | La–La | 4.08 | 2.7 | 4.90 | 3.16 | 3.16 |
| 300 | La–Pr | 4.03 | 6.5 | 4.70 | 3.25 | 4.33 |
| 625 | La–Pr | 4.03 | 5.3 | 4.80 | 3.25 | 4.33 |
| 950 | La–Pr | 3.98 | 4.6 | 4.80 | 3.25 | 4.33 |
| 1300 | La–Pr | 3.98 | 4.1 | 4.90 | 3.26 | 4.35 |
| 1625 | La–Pr | 3.98 | 4.0 | 5.00 | 3.28 | 4.37 |
| 300 | Pr–Pr | 3.78 | 11.1 | 4.30 | 3.33 | 3.33 |
| 625 | Pr–Pr | 3.78 | 8.1 | 4.50 | 3.33 | 3.33 |
| 950 | Pr–Pr | 3.83 | 6.6 | 4.60 | 3.33 | 3.33 |
| 1300 | Pr–Pr | 3.78 | 5.8 | 4.70 | 3.34 | 3.34 |
| 1625 | Pr–Pr | 3.83 | 5.7 | 4.75 | 3.33 | 3.33 |

### Vibrational spectra

Each element's spectrum is the power of the Fourier transform of its velocities, in overlapping windows of 4 ps, with the frequencies corrected for the time step. For comparison the 1260 harmonic modes of the same box were found at 0 K by finite displacements, up to 26.1 THz, and 11 of them are imaginary, down to 23.57i THz. Those are counted as real here. The difference between the two is from expansion and anharmonic motion.

The spectrum of O in 1/THz, smoothed by a Gaussian of σ = 0.30 THz, up to 29.8 THz and without the empty rows:

| THz | Harmonic | 300 K | 625 K | 950 K | 1300 K | 1625 K |
| --- | --- | --- | --- | --- | --- | --- |
| 0.25 | 0.001 | 0.000 | 0.001 | 0.001 | 0.002 | 0.002 |
| 0.75 | 0.001 | 0.002 | 0.003 | 0.004 | 0.007 | 0.008 |
| 1.25 | 0.007 | 0.008 | 0.010 | 0.011 | 0.015 | 0.016 |
| 1.75 | 0.013 | 0.015 | 0.017 | 0.018 | 0.022 | 0.024 |
| 2.25 | 0.019 | 0.021 | 0.022 | 0.024 | 0.029 | 0.031 |
| 2.75 | 0.023 | 0.024 | 0.026 | 0.028 | 0.033 | 0.037 |
| 3.25 | 0.027 | 0.028 | 0.032 | 0.034 | 0.037 | 0.042 |
| 3.75 | 0.030 | 0.032 | 0.036 | 0.036 | 0.042 | 0.045 |
| 4.25 | 0.030 | 0.032 | 0.037 | 0.037 | 0.044 | 0.048 |
| 4.75 | 0.031 | 0.033 | 0.039 | 0.040 | 0.048 | 0.053 |
| 5.25 | 0.034 | 0.036 | 0.042 | 0.046 | 0.053 | 0.057 |
| 5.75 | 0.032 | 0.042 | 0.050 | 0.054 | 0.057 | 0.059 |
| 6.25 | 0.045 | 0.053 | 0.058 | 0.059 | 0.059 | 0.059 |
| 6.75 | 0.059 | 0.064 | 0.064 | 0.061 | 0.059 | 0.059 |
| 7.25 | 0.070 | 0.070 | 0.064 | 0.062 | 0.059 | 0.060 |
| 7.75 | 0.067 | 0.068 | 0.063 | 0.062 | 0.060 | 0.060 |
| 8.25 | 0.068 | 0.065 | 0.064 | 0.064 | 0.062 | 0.060 |
| 8.75 | 0.066 | 0.066 | 0.065 | 0.067 | 0.064 | 0.064 |
| 9.25 | 0.070 | 0.072 | 0.069 | 0.072 | 0.067 | 0.067 |
| 9.75 | 0.075 | 0.074 | 0.071 | 0.074 | 0.070 | 0.071 |
| 10.25 | 0.073 | 0.074 | 0.071 | 0.074 | 0.072 | 0.073 |
| 10.75 | 0.077 | 0.078 | 0.072 | 0.072 | 0.073 | 0.075 |
| 11.25 | 0.070 | 0.074 | 0.073 | 0.072 | 0.074 | 0.075 |
| 11.75 | 0.078 | 0.078 | 0.075 | 0.073 | 0.069 | 0.069 |
| 12.25 | 0.086 | 0.074 | 0.070 | 0.068 | 0.062 | 0.061 |
| 12.75 | 0.070 | 0.064 | 0.061 | 0.060 | 0.055 | 0.053 |
| 13.25 | 0.048 | 0.054 | 0.053 | 0.052 | 0.049 | 0.046 |
| 13.75 | 0.052 | 0.047 | 0.046 | 0.046 | 0.045 | 0.042 |
| 14.25 | 0.044 | 0.038 | 0.042 | 0.043 | 0.041 | 0.038 |
| 14.75 | 0.030 | 0.037 | 0.042 | 0.041 | 0.038 | 0.033 |
| 15.25 | 0.038 | 0.043 | 0.043 | 0.037 | 0.034 | 0.029 |
| 15.75 | 0.053 | 0.044 | 0.037 | 0.031 | 0.030 | 0.025 |
| 16.25 | 0.037 | 0.032 | 0.027 | 0.026 | 0.025 | 0.022 |
| 16.75 | 0.020 | 0.021 | 0.021 | 0.023 | 0.023 | 0.020 |
| 17.25 | 0.008 | 0.016 | 0.020 | 0.023 | 0.022 | 0.019 |
| 17.75 | 0.012 | 0.017 | 0.021 | 0.022 | 0.021 | 0.018 |
| 18.25 | 0.021 | 0.021 | 0.022 | 0.021 | 0.020 | 0.017 |
| 18.75 | 0.023 | 0.024 | 0.022 | 0.021 | 0.019 | 0.017 |
| 19.25 | 0.022 | 0.022 | 0.021 | 0.020 | 0.018 | 0.017 |
| 19.75 | 0.021 | 0.021 | 0.020 | 0.020 | 0.019 | 0.018 |
| 20.25 | 0.023 | 0.024 | 0.021 | 0.020 | 0.019 | 0.019 |
| 20.75 | 0.022 | 0.025 | 0.021 | 0.020 | 0.019 | 0.019 |
| 21.25 | 0.031 | 0.022 | 0.020 | 0.020 | 0.019 | 0.020 |
| 21.75 | 0.031 | 0.020 | 0.019 | 0.020 | 0.019 | 0.021 |
| 22.25 | 0.027 | 0.021 | 0.020 | 0.021 | 0.020 | 0.021 |
| 22.75 | 0.023 | 0.021 | 0.021 | 0.020 | 0.020 | 0.022 |
| 23.25 | 0.021 | 0.019 | 0.019 | 0.019 | 0.020 | 0.022 |
| 23.75 | 0.020 | 0.017 | 0.018 | 0.020 | 0.020 | 0.022 |
| 24.25 | 0.028 | 0.020 | 0.021 | 0.021 | 0.022 | 0.023 |
| 24.75 | 0.022 | 0.022 | 0.027 | 0.026 | 0.024 | 0.024 |
| 25.25 | 0.034 | 0.033 | 0.032 | 0.028 | 0.024 | 0.023 |
| 25.75 | 0.044 | 0.037 | 0.030 | 0.023 | 0.020 | 0.019 |
| 26.25 | 0.019 | 0.018 | 0.017 | 0.014 | 0.015 | 0.014 |
| 26.75 | 0.001 | 0.005 | 0.006 | 0.007 | 0.010 | 0.010 |
| 27.25 | 0.000 | 0.002 | 0.003 | 0.004 | 0.006 | 0.006 |
| 27.75 | 0.000 | 0.001 | 0.002 | 0.003 | 0.004 | 0.004 |
| 28.25 | 0.000 | 0.001 | 0.002 | 0.002 | 0.003 | 0.003 |
| 28.75 | 0.000 | 0.001 | 0.001 | 0.002 | 0.002 | 0.002 |
| 29.25 | 0.000 | 0.001 | 0.001 | 0.001 | 0.002 | 0.002 |
| 29.75 | 0.000 | 0.001 | 0.001 | 0.001 | 0.001 | 0.001 |

The spectrum of Mo in 1/THz, smoothed by a Gaussian of σ = 0.30 THz, up to 29.8 THz and without the empty rows:

| THz | Harmonic | 300 K | 625 K | 950 K | 1300 K | 1625 K |
| --- | --- | --- | --- | --- | --- | --- |
| 0.25 | 0.005 | 0.001 | 0.002 | 0.002 | 0.005 | 0.005 |
| 0.75 | 0.005 | 0.010 | 0.012 | 0.015 | 0.022 | 0.024 |
| 1.25 | 0.028 | 0.034 | 0.040 | 0.047 | 0.055 | 0.059 |
| 1.75 | 0.056 | 0.067 | 0.074 | 0.079 | 0.087 | 0.094 |
| 2.25 | 0.089 | 0.095 | 0.097 | 0.100 | 0.110 | 0.129 |
| 2.75 | 0.104 | 0.107 | 0.114 | 0.121 | 0.127 | 0.155 |
| 3.25 | 0.127 | 0.131 | 0.139 | 0.141 | 0.136 | 0.159 |
| 3.75 | 0.145 | 0.143 | 0.146 | 0.136 | 0.133 | 0.143 |
| 4.25 | 0.138 | 0.132 | 0.131 | 0.121 | 0.118 | 0.120 |
| 4.75 | 0.122 | 0.119 | 0.112 | 0.104 | 0.101 | 0.096 |
| 5.25 | 0.116 | 0.100 | 0.092 | 0.090 | 0.087 | 0.078 |
| 5.75 | 0.073 | 0.077 | 0.079 | 0.079 | 0.076 | 0.067 |
| 6.25 | 0.066 | 0.066 | 0.069 | 0.071 | 0.067 | 0.056 |
| 6.75 | 0.054 | 0.059 | 0.064 | 0.064 | 0.059 | 0.047 |
| 7.25 | 0.061 | 0.062 | 0.062 | 0.058 | 0.054 | 0.043 |
| 7.75 | 0.058 | 0.061 | 0.061 | 0.054 | 0.049 | 0.039 |
| 8.25 | 0.063 | 0.060 | 0.055 | 0.050 | 0.045 | 0.036 |
| 8.75 | 0.060 | 0.053 | 0.048 | 0.047 | 0.044 | 0.036 |
| 9.25 | 0.048 | 0.048 | 0.045 | 0.044 | 0.043 | 0.037 |
| 9.75 | 0.046 | 0.043 | 0.039 | 0.040 | 0.041 | 0.036 |
| 10.25 | 0.034 | 0.033 | 0.033 | 0.035 | 0.038 | 0.035 |
| 10.75 | 0.026 | 0.029 | 0.031 | 0.032 | 0.036 | 0.034 |
| 11.25 | 0.023 | 0.028 | 0.030 | 0.031 | 0.034 | 0.032 |
| 11.75 | 0.027 | 0.029 | 0.030 | 0.030 | 0.030 | 0.027 |
| 12.25 | 0.027 | 0.025 | 0.025 | 0.024 | 0.024 | 0.021 |
| 12.75 | 0.020 | 0.020 | 0.019 | 0.019 | 0.018 | 0.016 |
| 13.25 | 0.016 | 0.016 | 0.015 | 0.015 | 0.014 | 0.012 |
| 13.75 | 0.014 | 0.012 | 0.011 | 0.012 | 0.011 | 0.010 |
| 14.25 | 0.009 | 0.008 | 0.009 | 0.010 | 0.010 | 0.009 |
| 14.75 | 0.005 | 0.006 | 0.008 | 0.009 | 0.009 | 0.008 |
| 15.25 | 0.005 | 0.007 | 0.008 | 0.008 | 0.009 | 0.008 |
| 15.75 | 0.007 | 0.007 | 0.007 | 0.008 | 0.008 | 0.008 |
| 16.25 | 0.005 | 0.007 | 0.007 | 0.008 | 0.008 | 0.008 |
| 16.75 | 0.004 | 0.006 | 0.007 | 0.009 | 0.009 | 0.008 |
| 17.25 | 0.002 | 0.006 | 0.008 | 0.011 | 0.011 | 0.009 |
| 17.75 | 0.006 | 0.009 | 0.011 | 0.013 | 0.012 | 0.010 |
| 18.25 | 0.013 | 0.013 | 0.013 | 0.014 | 0.013 | 0.012 |
| 18.75 | 0.017 | 0.017 | 0.015 | 0.015 | 0.014 | 0.013 |
| 19.25 | 0.019 | 0.018 | 0.016 | 0.016 | 0.015 | 0.014 |
| 19.75 | 0.021 | 0.019 | 0.018 | 0.017 | 0.016 | 0.016 |
| 20.25 | 0.025 | 0.024 | 0.020 | 0.019 | 0.017 | 0.018 |
| 20.75 | 0.023 | 0.026 | 0.021 | 0.019 | 0.017 | 0.019 |
| 21.25 | 0.027 | 0.022 | 0.020 | 0.019 | 0.018 | 0.020 |
| 21.75 | 0.024 | 0.020 | 0.019 | 0.020 | 0.018 | 0.021 |
| 22.25 | 0.026 | 0.022 | 0.020 | 0.020 | 0.019 | 0.021 |
| 22.75 | 0.025 | 0.022 | 0.020 | 0.018 | 0.018 | 0.020 |
| 23.25 | 0.020 | 0.017 | 0.016 | 0.015 | 0.017 | 0.019 |
| 23.75 | 0.013 | 0.011 | 0.012 | 0.013 | 0.014 | 0.017 |
| 24.25 | 0.012 | 0.010 | 0.010 | 0.011 | 0.013 | 0.015 |
| 24.75 | 0.008 | 0.008 | 0.009 | 0.009 | 0.011 | 0.013 |
| 25.25 | 0.006 | 0.009 | 0.009 | 0.009 | 0.009 | 0.010 |
| 25.75 | 0.013 | 0.011 | 0.009 | 0.008 | 0.008 | 0.007 |
| 26.25 | 0.007 | 0.006 | 0.006 | 0.005 | 0.006 | 0.005 |
| 26.75 | 0.000 | 0.002 | 0.003 | 0.003 | 0.004 | 0.004 |
| 27.25 | 0.000 | 0.001 | 0.001 | 0.002 | 0.003 | 0.003 |
| 27.75 | 0.000 | 0.001 | 0.001 | 0.001 | 0.002 | 0.002 |
| 28.25 | 0.000 | 0.000 | 0.001 | 0.001 | 0.001 | 0.001 |
| 28.75 | 0.000 | 0.000 | 0.001 | 0.001 | 0.001 | 0.001 |
| 29.25 | 0.000 | 0.000 | 0.000 | 0.001 | 0.001 | 0.001 |
| 29.75 | 0.000 | 0.000 | 0.000 | 0.001 | 0.001 | 0.001 |

The spectrum of La in 1/THz, smoothed by a Gaussian of σ = 0.30 THz, up to 29.8 THz and without the empty rows:

| THz | Harmonic | 300 K | 625 K | 950 K | 1300 K | 1625 K |
| --- | --- | --- | --- | --- | --- | --- |
| 0.25 | 0.007 | 0.002 | 0.003 | 0.004 | 0.007 | 0.007 |
| 0.75 | 0.009 | 0.016 | 0.020 | 0.025 | 0.037 | 0.041 |
| 1.25 | 0.052 | 0.058 | 0.068 | 0.084 | 0.112 | 0.115 |
| 1.75 | 0.111 | 0.131 | 0.147 | 0.162 | 0.202 | 0.196 |
| 2.25 | 0.199 | 0.227 | 0.238 | 0.240 | 0.262 | 0.267 |
| 2.75 | 0.274 | 0.281 | 0.291 | 0.296 | 0.288 | 0.292 |
| 3.25 | 0.307 | 0.301 | 0.297 | 0.304 | 0.264 | 0.249 |
| 3.75 | 0.261 | 0.256 | 0.249 | 0.236 | 0.200 | 0.197 |
| 4.25 | 0.208 | 0.193 | 0.181 | 0.158 | 0.150 | 0.153 |
| 4.75 | 0.153 | 0.136 | 0.129 | 0.120 | 0.117 | 0.121 |
| 5.25 | 0.115 | 0.103 | 0.101 | 0.097 | 0.090 | 0.093 |
| 5.75 | 0.085 | 0.084 | 0.075 | 0.072 | 0.067 | 0.064 |
| 6.25 | 0.060 | 0.056 | 0.048 | 0.049 | 0.046 | 0.044 |
| 6.75 | 0.032 | 0.032 | 0.032 | 0.032 | 0.031 | 0.031 |
| 7.25 | 0.022 | 0.024 | 0.023 | 0.023 | 0.022 | 0.022 |
| 7.75 | 0.016 | 0.018 | 0.017 | 0.017 | 0.016 | 0.017 |
| 8.25 | 0.014 | 0.014 | 0.013 | 0.013 | 0.013 | 0.013 |
| 8.75 | 0.010 | 0.010 | 0.010 | 0.010 | 0.010 | 0.010 |
| 9.25 | 0.008 | 0.008 | 0.008 | 0.008 | 0.009 | 0.009 |
| 9.75 | 0.006 | 0.007 | 0.006 | 0.007 | 0.007 | 0.007 |
| 10.25 | 0.006 | 0.006 | 0.005 | 0.006 | 0.006 | 0.006 |
| 10.75 | 0.005 | 0.005 | 0.005 | 0.005 | 0.005 | 0.006 |
| 11.25 | 0.004 | 0.005 | 0.004 | 0.005 | 0.005 | 0.005 |
| 11.75 | 0.004 | 0.004 | 0.004 | 0.004 | 0.004 | 0.004 |
| 12.25 | 0.004 | 0.004 | 0.004 | 0.004 | 0.004 | 0.004 |
| 12.75 | 0.003 | 0.003 | 0.003 | 0.003 | 0.003 | 0.003 |
| 13.25 | 0.002 | 0.002 | 0.002 | 0.002 | 0.002 | 0.003 |
| 13.75 | 0.002 | 0.002 | 0.002 | 0.002 | 0.002 | 0.002 |
| 14.25 | 0.001 | 0.001 | 0.002 | 0.002 | 0.002 | 0.002 |
| 14.75 | 0.001 | 0.001 | 0.001 | 0.001 | 0.002 | 0.002 |
| 15.25 | 0.001 | 0.001 | 0.001 | 0.001 | 0.001 | 0.002 |
| 15.75 | 0.001 | 0.001 | 0.001 | 0.001 | 0.001 | 0.001 |
| 16.25 | 0.001 | 0.001 | 0.001 | 0.001 | 0.001 | 0.001 |
| 16.75 | 0.000 | 0.001 | 0.001 | 0.001 | 0.001 | 0.001 |
| 17.25 | 0.000 | 0.000 | 0.001 | 0.001 | 0.001 | 0.001 |
| 17.75 | 0.000 | 0.000 | 0.001 | 0.001 | 0.001 | 0.001 |
| 18.25 | 0.000 | 0.000 | 0.001 | 0.001 | 0.001 | 0.001 |
| 18.75 | 0.000 | 0.000 | 0.001 | 0.001 | 0.001 | 0.001 |
| 19.25 | 0.000 | 0.000 | 0.000 | 0.001 | 0.001 | 0.001 |
| 19.75 | 0.000 | 0.000 | 0.000 | 0.000 | 0.001 | 0.001 |
| 20.25 | 0.000 | 0.001 | 0.000 | 0.000 | 0.000 | 0.001 |
| 20.75 | 0.001 | 0.001 | 0.000 | 0.000 | 0.000 | 0.000 |
| 21.25 | 0.001 | 0.000 | 0.000 | 0.000 | 0.000 | 0.000 |
| 21.75 | 0.002 | 0.000 | 0.000 | 0.000 | 0.000 | 0.000 |
| 22.25 | 0.001 | 0.000 | 0.000 | 0.000 | 0.000 | 0.000 |
| 23.25 | 0.001 | 0.000 | 0.000 | 0.000 | 0.000 | 0.000 |

The spectrum of Pr in 1/THz, smoothed by a Gaussian of σ = 0.30 THz, up to 29.8 THz and without the empty rows:

| THz | Harmonic | 300 K | 625 K | 950 K | 1300 K | 1625 K |
| --- | --- | --- | --- | --- | --- | --- |
| 0.25 | 0.007 | 0.002 | 0.003 | 0.004 | 0.007 | 0.007 |
| 0.75 | 0.011 | 0.016 | 0.023 | 0.027 | 0.036 | 0.041 |
| 1.25 | 0.065 | 0.061 | 0.078 | 0.091 | 0.101 | 0.108 |
| 1.75 | 0.110 | 0.130 | 0.145 | 0.165 | 0.173 | 0.174 |
| 2.25 | 0.176 | 0.203 | 0.204 | 0.218 | 0.226 | 0.230 |
| 2.75 | 0.224 | 0.232 | 0.239 | 0.246 | 0.247 | 0.270 |
| 3.25 | 0.252 | 0.245 | 0.255 | 0.248 | 0.234 | 0.241 |
| 3.75 | 0.234 | 0.215 | 0.215 | 0.203 | 0.189 | 0.184 |
| 4.25 | 0.168 | 0.160 | 0.155 | 0.144 | 0.152 | 0.153 |
| 4.75 | 0.119 | 0.121 | 0.123 | 0.125 | 0.136 | 0.135 |
| 5.25 | 0.129 | 0.132 | 0.130 | 0.122 | 0.121 | 0.115 |
| 5.75 | 0.140 | 0.138 | 0.121 | 0.106 | 0.096 | 0.086 |
| 6.25 | 0.099 | 0.093 | 0.080 | 0.075 | 0.064 | 0.058 |
| 6.75 | 0.050 | 0.053 | 0.050 | 0.049 | 0.042 | 0.037 |
| 7.25 | 0.037 | 0.038 | 0.033 | 0.033 | 0.031 | 0.027 |
| 7.75 | 0.027 | 0.028 | 0.024 | 0.024 | 0.024 | 0.021 |
| 8.25 | 0.023 | 0.022 | 0.019 | 0.019 | 0.018 | 0.017 |
| 8.75 | 0.021 | 0.017 | 0.014 | 0.014 | 0.014 | 0.013 |
| 9.25 | 0.014 | 0.013 | 0.011 | 0.012 | 0.012 | 0.011 |
| 9.75 | 0.010 | 0.011 | 0.010 | 0.010 | 0.010 | 0.009 |
| 10.25 | 0.009 | 0.009 | 0.009 | 0.009 | 0.008 | 0.008 |
| 10.75 | 0.009 | 0.008 | 0.008 | 0.007 | 0.007 | 0.007 |
| 11.25 | 0.006 | 0.007 | 0.007 | 0.006 | 0.006 | 0.006 |
| 11.75 | 0.006 | 0.007 | 0.006 | 0.006 | 0.005 | 0.005 |
| 12.25 | 0.007 | 0.006 | 0.005 | 0.005 | 0.005 | 0.004 |
| 12.75 | 0.006 | 0.005 | 0.004 | 0.004 | 0.004 | 0.004 |
| 13.25 | 0.004 | 0.004 | 0.003 | 0.003 | 0.004 | 0.004 |
| 13.75 | 0.003 | 0.003 | 0.003 | 0.003 | 0.003 | 0.003 |
| 14.25 | 0.003 | 0.003 | 0.003 | 0.003 | 0.003 | 0.003 |
| 14.75 | 0.002 | 0.002 | 0.002 | 0.002 | 0.003 | 0.002 |
| 15.25 | 0.003 | 0.003 | 0.002 | 0.002 | 0.002 | 0.002 |
| 15.75 | 0.004 | 0.003 | 0.002 | 0.002 | 0.002 | 0.002 |
| 16.25 | 0.002 | 0.002 | 0.002 | 0.001 | 0.002 | 0.002 |
| 16.75 | 0.001 | 0.001 | 0.001 | 0.001 | 0.001 | 0.001 |
| 17.25 | 0.001 | 0.001 | 0.001 | 0.001 | 0.001 | 0.001 |
| 17.75 | 0.000 | 0.001 | 0.001 | 0.001 | 0.001 | 0.001 |
| 18.25 | 0.000 | 0.001 | 0.001 | 0.001 | 0.001 | 0.001 |
| 18.75 | 0.000 | 0.001 | 0.001 | 0.001 | 0.001 | 0.001 |
| 19.25 | 0.000 | 0.001 | 0.001 | 0.001 | 0.001 | 0.001 |
| 19.75 | 0.000 | 0.001 | 0.001 | 0.001 | 0.001 | 0.001 |
| 20.25 | 0.000 | 0.001 | 0.001 | 0.001 | 0.001 | 0.001 |
| 20.75 | 0.001 | 0.001 | 0.001 | 0.000 | 0.001 | 0.001 |
| 21.25 | 0.002 | 0.001 | 0.000 | 0.000 | 0.000 | 0.001 |
| 21.75 | 0.002 | 0.000 | 0.000 | 0.000 | 0.000 | 0.000 |
| 22.25 | 0.001 | 0.000 | 0.000 | 0.000 | 0.000 | 0.000 |
| 22.75 | 0.001 | 0.000 | 0.000 | 0.000 | 0.000 | 0.000 |
| 23.25 | 0.001 | 0.000 | 0.000 | 0.000 | 0.000 | 0.000 |
| 23.75 | 0.001 | 0.000 | 0.000 | 0.000 | 0.000 | 0.000 |

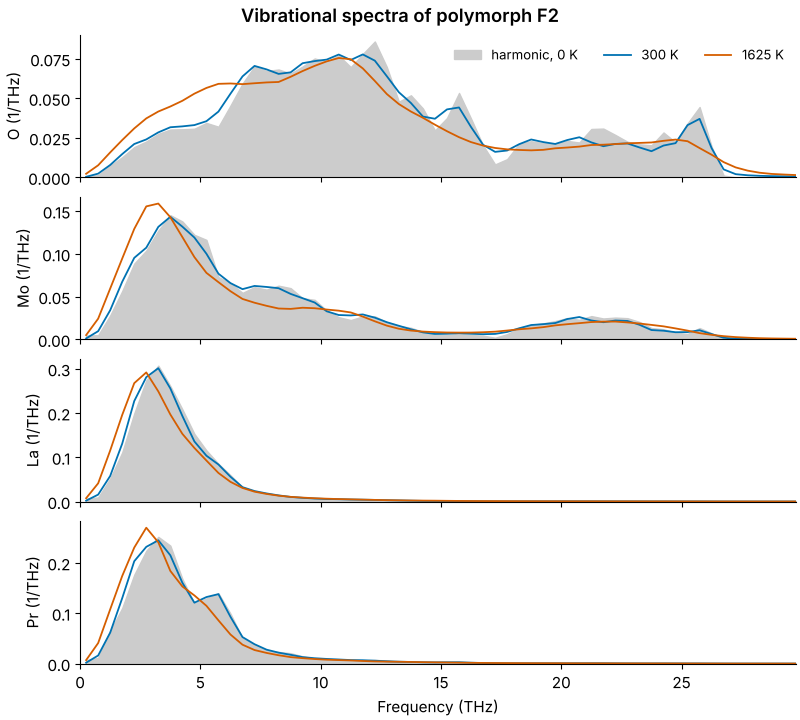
Each element's vibrational spectrum in polymorph F2, from its velocities at 300 and 1625 K, over the harmonic spectrum of the same box at 0 K (grey). Each curve has an area of 1.

Each element's mean frequency is the first moment of its spectrum before smoothing, from 0.2 THz to a quarter above the highest harmonic mode. Broad tails count in it, so it can rise while the peaks fall. The table has it in THz, with the error from the scatter between parts of the run, and its change from the harmonic one.

| Element | Harmonic | 300 K | 625 K | 950 K | 1300 K | 1625 K |
| --- | --- | --- | --- | --- | --- | --- |
| O | 12.65 | 12.38 ± 0.09 (−2.1%) | 12.21 ± 0.05 (−3.5%) | 12.05 ± 0.04 (−4.7%) | 11.83 ± 0.04 (−6.5%) | 11.65 ± 0.02 (−7.9%) |
| Mo | 8.41 | 8.28 ± 0.13 (−1.5%) | 8.10 ± 0.05 (−3.7%) | 8.12 ± 0.06 (−3.4%) | 8.07 ± 0.02 (−4.0%) | 7.93 ± 0.02 (−5.6%) |
| La | 3.99 | 3.92 ± 0.03 (−1.7%) | 3.84 ± 0.02 (−3.7%) | 3.79 ± 0.01 (−5.1%) | 3.68 ± 0.02 (−7.9%) | 3.69 ± 0.01 (−7.6%) |
| Pr | 4.43 | 4.35 ± 0.05 (−1.9%) | 4.20 ± 0.03 (−5.2%) | 4.11 ± 0.01 (−7.3%) | 4.05 ± 0.02 (−8.6%) | 3.95 ± 0.01 (−10.9%) |

In the heating the potential warned, for 75% of the configurations, that its answers are less reliable.

In the runs beside the melt the potential warned, for 93% of the configurations, that its answers are less reliable.

In the runs at fixed temperatures the potential warned, for 81% of the configurations, that its answers are less reliable.

Further known sources of error: a numerical error that none of the above covers.

